# Simulated properties of NaTi3Al3Br4Cl18, polymorph F1 (part 1 of 6)

The nominal charges in NaTi3Al3Br4Cl18 are Na +1, Ti +4, Al +3, Br -1 and Cl -1. A structure search gave the polymorphs and their orderings their names. “The learned potential” is the interatomic potential of that search. PET-MAD and PET-OMat are open learned potentials, and are named wherever they're used. These logs supplement a report on the compound, whose other calculations supply the inputs that aren't derived here.

F1-1070, an ordering of polymorph F1, as relaxed in r²SCAN+rVV10 with no U, in fractional coordinates:
P1; a 9.287, b 12.999, c 14.580, α 95.6, β 94.0, γ 92.3
Na 0.602 0.866 0.016
Na 0.594 0.367 0.006
Ti 0.123 0.464 0.504
Ti 0.627 0.242 0.632
Ti 0.532 0.771 0.298
Ti 0.114 0.973 0.502
Ti 0.636 0.742 0.636
Ti 0.518 0.256 0.283
Al 0.932 0.789 0.100
Al 0.008 0.420 0.882
Al 0.354 0.087 0.892
Al 0.923 0.306 0.103
Al 0.004 0.920 0.883
Al 0.359 0.589 0.901
Br 0.030 0.529 0.371
Br 0.695 0.144 0.502
Br 0.415 0.845 0.175
Br 0.729 0.171 0.760
Br 0.703 0.644 0.505
Br 0.659 0.390 0.363
Br 0.387 0.739 0.635
Br 0.052 0.565 0.632
Cl 0.786 0.445 0.885
Cl 0.416 0.493 0.787
Cl 0.041 0.305 0.505
Cl 0.395 0.249 0.889
Cl 0.099 0.860 0.011
Cl 0.428 0.540 0.031
Cl 0.662 0.891 0.383
Cl 0.784 0.698 0.004
Cl 0.669 0.652 0.244
Cl 0.393 0.235 0.634
Cl 0.357 0.470 0.508
Cl 0.060 0.710 0.189
Cl 0.706 0.401 0.631
Cl 0.362 0.706 0.372
Cl 0.055 0.063 0.627
Cl 0.077 0.331 0.770
Cl 0.825 0.920 0.156
Cl 0.107 0.080 0.895
Cl 0.782 0.945 0.891
Cl 0.020 0.037 0.381
Cl 0.406 0.992 0.776
Cl 0.037 0.813 0.500
Cl 0.400 0.751 0.897
Cl 0.098 0.359 0.011
Cl 0.421 0.311 0.155
Cl 0.431 0.038 0.021
Cl 0.781 0.202 0.015
Cl 0.652 0.128 0.244
Cl 0.348 0.978 0.499
Cl 0.040 0.242 0.209
Cl 0.725 0.675 0.757
Cl 0.717 0.901 0.636
Cl 0.346 0.207 0.364
Cl 0.068 0.829 0.769
Cl 0.813 0.442 0.140
Cl 0.110 0.581 0.898
Na has 6 Br/Cl at 2.74–3.02 Å; Ti has 4 Br/Cl at 2.16–2.35 Å; Al has 4 Cl at 2.07–2.30 Å.
By those neighbours, no two Na share an anion; no two Ti share an anion; the Al polyhedra share corners with one another and form isolated groups. All the bonds between cations and anions together form isolated groups and sheets.

A calculation below may use another cell or other axes, or relax the structure again.

## Charges and bonding of NaTi3Al3Br4Cl18 in polymorph F1

Values are weighted means over 3 orderings of this polymorph, ordering F1-1070 (P1) (47%), ordering F1-533 (P1) (15%) and ordering F1-216 (P1) (15%), which together stand for 77% of its weight at 300 K. Each one's share includes the orderings that it stands for, which have no DFT of their own.

Bader's analysis divides space at the surfaces across which the electron density has no gradient, so that each nucleus has a basin. The basins were found in the density of all electrons, rebuilt from the projector-augmented waves, with the weights of Yu and Trinkle in critic2. The smooth valence density was then added up in them, since a grid can't resolve the cusps at the nuclei.

### Ordering F1-1070 (P1)

The cell has 58 atoms, and these vectors in Å, which fix the axes x, y and z and all fractional coordinates: a₁ = (9.2867, 0.0098, 0.0513); a₂ = (-0.5355, 12.9881, 0.0069); a₃ = (-1.0877, -1.4756, 14.4647). The density is that of r²SCAN+rVV10 in VASP at 600 eV, on a 2×2×2 mesh of k-points, and is tabulated on a grid of 160×240×250 points.

```
       N       E                     dE             d eps       ncg     rms          rms(c)
DAV:   1    -0.549949277179E+03   -0.54995E+03   -0.10430E+01  6964   0.176E+01    0.776E+00
DAV:   2    -0.549608372274E+03    0.34090E+00   -0.21092E+00  7672   0.158E+01    0.597E+00
DAV:   3    -0.549213082616E+03    0.39529E+00   -0.40044E-01  7196   0.980E+00    0.346E+00
DAV:   4    -0.549210412948E+03    0.26697E-02   -0.14035E-01  7664   0.273E+00    0.681E-01
DAV:   5    -0.549210283815E+03    0.12913E-03   -0.49383E-02  7552   0.153E+00    0.518E-01
DAV:   6    -0.549207187961E+03    0.30959E-02   -0.49204E-03  7328   0.686E-01    0.336E-01
DAV:   7    -0.549206836705E+03    0.35126E-03   -0.22247E-03  7480   0.145E-01    0.157E-01
DAV:   8    -0.549206763552E+03    0.73153E-04   -0.32071E-04  6544   0.951E-02    0.665E-02
DAV:   9    -0.549206731923E+03    0.31629E-04   -0.39102E-05  3824   0.562E-02    0.216E-02
DAV:  10    -0.549206722866E+03    0.90573E-05   -0.40028E-05  3480   0.533E-02
   1 F= -.54920672E+03 E0= -.54920672E+03  d E =-.271103E-57
```

This is critic2's table, with the atoms in order of atomic number. Volumes are in bohr³, each of 0.14818 Å³. The last column has the valence electrons in each basin, and the columns cp, ncp and mult, which label the sites, aren't used. Nor are Pop and Lap, the sums of the whole density and its Laplacian, which the cusps spoil.

```
* Integrated atomic properties
# Integrable properties 1 to 4
# Id   cp   ncp   Name  Z   mult     Volume            Pop             Lap          electrons
  1    1    1      Na   11  --   6.49381316E+01  1.01174907E+01  7.88225040E-02  6.11444838E+00
  2    2    2      Na   11  --   6.44238956E+01  1.01106967E+01  4.88979479E-03  6.11301152E+00
  3    3    3      Al   13  --   3.19160714E+01  1.06147823E+01  3.49644751E-03  6.11528530E-01
  4    4    4      Al   13  --   3.27478973E+01  1.04851939E+01  8.61277220E-02  6.08166127E-01
  5    5    5      Al   13  --   3.26392207E+01  1.07504076E+01  1.53002625E-02  6.08992610E-01
  6    6    6      Al   13  --   3.20476682E+01  1.05407889E+01 -3.08941598E-02  6.11485060E-01
  7    7    7      Al   13  --   3.27421606E+01  1.05021825E+01 -2.65483141E-01  6.07490456E-01
  8    8    8      Al   13  --   3.26634874E+01  1.04776309E+01 -3.10387863E-02  6.09161312E-01
  9    9    9      Cl   17  --   2.30756618E+02  1.77110494E+01  9.98604387E-03  7.80092815E+00
  10   10   10     Cl   17  --   2.44213719E+02  1.75608550E+01 -1.22770449E-01  7.79256245E+00
  11   11   11     Cl   17  --   2.43279588E+02  1.72388007E+01  4.52631820E-02  7.50732321E+00
  12   12   12     Cl   17  --   2.31302379E+02  1.76676331E+01  3.09449967E-02  7.80887112E+00
  13   13   13     Cl   17  --   2.30127858E+02  1.77435163E+01  5.61101026E-02  7.83129512E+00
  14   14   14     Cl   17  --   2.70854326E+02  1.74707723E+01 -3.08473666E-02  7.81164464E+00
  15   15   15     Cl   17  --   2.31382578E+02  1.79068907E+01  2.68896850E-01  7.49225900E+00
  16   16   16     Cl   17  --   2.34292770E+02  1.76083044E+01 -1.22992793E-01  7.81121695E+00
  17   17   17     Cl   17  --   2.45424101E+02  1.76017484E+01 -8.80855363E-02  7.50392535E+00
  18   18   18     Cl   17  --   2.31882012E+02  1.72523027E+01 -4.18539519E-01  7.50361814E+00
  19   19   19     Cl   17  --   2.39516672E+02  1.76939176E+01  4.11376758E-02  7.51525221E+00
  20   20   20     Cl   17  --   2.97014244E+02  1.74758613E+01 -5.70397396E-02  7.78813222E+00
  21   21   21     Cl   17  --   2.30067571E+02  1.76158077E+01 -2.16563198E-01  7.51028666E+00
  22   22   22     Cl   17  --   2.55370583E+02  1.76774566E+01  2.04574484E-02  7.49001691E+00
  23   23   23     Cl   17  --   2.37226660E+02  1.75540528E+01  1.49740531E-02  7.50617536E+00
  24   24   24     Cl   17  --   2.39990927E+02  1.75636613E+01 -1.59559082E-01  7.78111859E+00
  25   25   25     Cl   17  --   2.59244661E+02  1.87672318E+01 -3.77210840E-01  7.80953834E+00
  26   26   26     Cl   17  --   2.33091583E+02  1.80376678E+01 -8.70927217E-02  7.82406804E+00
  27   27   27     Cl   17  --   2.34197857E+02  1.82122643E+01  6.11823459E-01  7.80144992E+00
  28   28   28     Cl   17  --   2.70094410E+02  1.76249564E+01  1.71488782E-01  7.49887845E+00
  29   29   29     Cl   17  --   2.43064019E+02  1.87566849E+01 -3.86307486E-02  7.79291944E+00
  30   30   30     Cl   17  --   2.48782569E+02  1.84929098E+01  5.52947801E-02  7.50508839E+00
  31   31   31     Cl   17  --   2.36085443E+02  1.82917945E+01 -1.81700546E-01  7.80999419E+00
  32   32   32     Cl   17  --   2.31126673E+02  1.78607109E+01  1.20866962E-01  7.82927483E+00
  33   33   33     Cl   17  --   2.66178979E+02  1.72166534E+01  1.39839888E-01  7.56036770E+00
  34   34   34     Cl   17  --   2.58813419E+02  1.88750074E+01  1.27217029E-01  7.81350870E+00
  35   35   35     Cl   17  --   2.42482759E+02  1.76586547E+01 -1.28824772E-02  7.81411072E+00
  36   36   36     Cl   17  --   2.42591893E+02  1.75309762E+01  9.48289425E-02  7.49763503E+00
  37   37   37     Cl   17  --   2.43149162E+02  1.73862676E+01 -1.32705494E-01  7.50878030E+00
  38   38   38     Cl   17  --   3.05423670E+02  1.76243468E+01 -1.41633688E-01  7.78838964E+00
  39   39   39     Cl   17  --   2.29457152E+02  1.77651583E+01  1.57061550E-01  7.51260898E+00
  40   40   40     Cl   17  --   2.28734990E+02  1.76449027E+01 -4.04193826E-01  7.50852362E+00
  41   41   41     Cl   17  --   2.56064320E+02  1.74062386E+01  8.88689627E-02  7.48969556E+00
  42   42   42     Cl   17  --   2.39714682E+02  1.79344483E+01 -8.03348070E-02  7.78104726E+00
  43   43   43     Cl   17  --   2.40870206E+02  1.90967726E+01 -1.42153256E-01  7.81039414E+00
  44   44   44     Cl   17  --   2.25959439E+02  1.74644026E+01  1.16735649E-01  7.82562303E+00
  45   45   45     Ti   22  --   6.97824091E+01  1.98465371E+01  1.16984267E-01  1.00706816E+01
  46   46   46     Ti   22  --   6.95838721E+01  2.05513449E+01  3.89462973E-01  1.00711403E+01
  47   47   47     Ti   22  --   6.69013234E+01  1.99367936E+01  3.98254611E-02  1.00296860E+01
  48   48   48     Ti   22  --   6.71043981E+01  1.93142392E+01  1.98958043E-01  9.98970929E+00
  49   49   49     Ti   22  --   6.95269769E+01  2.12607576E+01 -5.16318020E-01  1.00718513E+01
  50   50   50     Ti   22  --   6.77346784E+01  1.95558250E+01  9.83957468E-03  1.00348679E+01
  51   51   51     Br   35  --   3.07848638E+02  3.71818442E+01  8.72893515E-03  7.44464092E+00
  52   52   52     Br   35  --   2.62126862E+02  3.40811633E+01  1.95639940E-02  7.45255308E+00
  53   53   53     Br   35  --   3.10018485E+02  3.45173707E+01 -5.35636159E-02  7.49610173E+00
  54   54   54     Br   35  --   2.64442901E+02  3.59850274E+01 -2.94478415E-01  7.44833460E+00
  55   55   55     Br   35  --   2.58939175E+02  3.41145060E+01  1.75631280E-01  7.46150521E+00
  56   56   56     Br   35  --   2.82324799E+02  3.40684694E+01 -2.20450939E-01  7.42476346E+00
  57   57   57     Br   35  --   2.63385220E+02  3.48724966E+01  8.30956548E-01  7.43370636E+00
  58   58   58     Br   35  --   2.68282160E+02  3.45240846E+01  7.67790002E-02  7.44965108E+00
------------------------------------------------------------------------------------------------
  Sum                            1.17799509E+04  1.12440031E+03 -4.81742424E-12  4.11999999E+02
```

critic2 took 45.6 s, reading the grids included, with 16 threads (AMD EPYC).

The basins hold 412.000 of the cell's 412 valence electrons, and fill 1745.61 of its 1745.61 Å³. An atom's charge is the valence count that the calculation gives it, less the electrons N in its basin. Its radius is that of a sphere of the basin's volume.

| Site | Atoms | Fractional position | Valence | N | Charge (e) | Volume (Å³) | Radius (Å) |
| --- | --- | --- | --- | --- | --- | --- | --- |
| Na1 | 1 | 0.602 0.866 0.016 | 7 | 6.114 | +0.886 | 9.62 | 1.32 |
| Na2 | 1 | 0.594 0.367 0.006 | 7 | 6.113 | +0.887 | 9.55 | 1.32 |
| Ti1 | 1 | 0.123 0.464 0.504 | 12 | 10.071 | +1.929 | 10.34 | 1.35 |
| Ti2 | 1 | 0.627 0.242 0.632 | 12 | 10.071 | +1.929 | 10.31 | 1.35 |
| Ti3 | 1 | 0.532 0.771 0.298 | 12 | 10.030 | +1.970 | 9.91 | 1.33 |
| Ti4 | 1 | 0.114 0.973 0.502 | 12 | 9.990 | +2.010 | 9.94 | 1.33 |
| Ti5 | 1 | 0.636 0.742 0.636 | 12 | 10.072 | +1.928 | 10.30 | 1.35 |
| Ti6 | 1 | 0.518 0.256 0.283 | 12 | 10.035 | +1.965 | 10.04 | 1.34 |
| Al1 | 1 | 0.932 0.789 0.100 | 3 | 0.612 | +2.389 | 4.73 | 1.04 |
| Al2 | 1 | 0.008 0.420 0.882 | 3 | 0.608 | +2.392 | 4.85 | 1.05 |
| Al3 | 1 | 0.354 0.087 0.892 | 3 | 0.609 | +2.391 | 4.84 | 1.05 |
| Al4 | 1 | 0.923 0.306 0.103 | 3 | 0.612 | +2.389 | 4.75 | 1.04 |
| Al5 | 1 | 0.004 0.920 0.883 | 3 | 0.608 | +2.393 | 4.85 | 1.05 |
| Al6 | 1 | 0.359 0.589 0.901 | 3 | 0.609 | +2.391 | 4.84 | 1.05 |
| Br1 | 1 | 0.030 0.529 0.371 | 7 | 7.445 | -0.445 | 45.62 | 2.22 |
| Br2 | 1 | 0.695 0.144 0.502 | 7 | 7.453 | -0.453 | 38.84 | 2.10 |
| Br3 | 1 | 0.415 0.845 0.175 | 7 | 7.496 | -0.496 | 45.94 | 2.22 |
| Br4 | 1 | 0.729 0.171 0.760 | 7 | 7.448 | -0.448 | 39.19 | 2.11 |
| Br5 | 1 | 0.703 0.644 0.505 | 7 | 7.462 | -0.462 | 38.37 | 2.09 |
| Br6 | 1 | 0.659 0.390 0.363 | 7 | 7.425 | -0.425 | 41.84 | 2.15 |
| Br7 | 1 | 0.387 0.739 0.635 | 7 | 7.434 | -0.434 | 39.03 | 2.10 |
| Br8 | 1 | 0.052 0.565 0.632 | 7 | 7.450 | -0.450 | 39.76 | 2.12 |
| Cl1 | 1 | 0.786 0.445 0.885 | 7 | 7.801 | -0.801 | 34.19 | 2.01 |
| Cl2 | 1 | 0.416 0.493 0.787 | 7 | 7.793 | -0.793 | 36.19 | 2.05 |
| Cl3 | 1 | 0.041 0.305 0.505 | 7 | 7.507 | -0.507 | 36.05 | 2.05 |
| Cl4 | 1 | 0.395 0.249 0.889 | 7 | 7.809 | -0.809 | 34.28 | 2.02 |
| Cl5 | 1 | 0.099 0.860 0.011 | 7 | 7.831 | -0.831 | 34.10 | 2.01 |
| Cl6 | 1 | 0.428 0.540 0.031 | 7 | 7.812 | -0.812 | 40.14 | 2.12 |
| Cl7 | 1 | 0.662 0.891 0.383 | 7 | 7.492 | -0.492 | 34.29 | 2.02 |
| Cl8 | 1 | 0.784 0.698 0.004 | 7 | 7.811 | -0.811 | 34.72 | 2.02 |
| Cl9 | 1 | 0.669 0.652 0.244 | 7 | 7.504 | -0.504 | 36.37 | 2.06 |
| Cl10 | 1 | 0.393 0.235 0.634 | 7 | 7.504 | -0.504 | 34.36 | 2.02 |
| Cl11 | 1 | 0.357 0.470 0.508 | 7 | 7.515 | -0.515 | 35.49 | 2.04 |
| Cl12 | 1 | 0.060 0.710 0.189 | 7 | 7.788 | -0.788 | 44.01 | 2.19 |
| Cl13 | 1 | 0.706 0.401 0.631 | 7 | 7.510 | -0.510 | 34.09 | 2.01 |
| Cl14 | 1 | 0.362 0.706 0.372 | 7 | 7.490 | -0.490 | 37.84 | 2.08 |
| Cl15 | 1 | 0.055 0.063 0.627 | 7 | 7.506 | -0.506 | 35.15 | 2.03 |
| Cl16 | 1 | 0.077 0.331 0.770 | 7 | 7.781 | -0.781 | 35.56 | 2.04 |
| Cl17 | 1 | 0.825 0.920 0.156 | 7 | 7.809 | -0.809 | 38.42 | 2.09 |
| Cl18 | 1 | 0.107 0.080 0.895 | 7 | 7.824 | -0.824 | 34.54 | 2.02 |
| Cl19 | 1 | 0.782 0.945 0.891 | 7 | 7.801 | -0.801 | 34.70 | 2.02 |
| Cl20 | 1 | 0.020 0.037 0.381 | 7 | 7.499 | -0.499 | 40.02 | 2.12 |
| Cl21 | 1 | 0.406 0.992 0.776 | 7 | 7.793 | -0.793 | 36.02 | 2.05 |
| Cl22 | 1 | 0.037 0.813 0.500 | 7 | 7.505 | -0.505 | 36.87 | 2.06 |
| Cl23 | 1 | 0.400 0.751 0.897 | 7 | 7.810 | -0.810 | 34.98 | 2.03 |
| Cl24 | 1 | 0.098 0.359 0.011 | 7 | 7.829 | -0.829 | 34.25 | 2.01 |
| Cl25 | 1 | 0.421 0.311 0.155 | 7 | 7.560 | -0.560 | 39.44 | 2.11 |
| Cl26 | 1 | 0.431 0.038 0.021 | 7 | 7.814 | -0.814 | 38.35 | 2.09 |
| Cl27 | 1 | 0.781 0.202 0.015 | 7 | 7.814 | -0.814 | 35.93 | 2.05 |
| Cl28 | 1 | 0.652 0.128 0.244 | 7 | 7.498 | -0.498 | 35.95 | 2.05 |
| Cl29 | 1 | 0.348 0.978 0.499 | 7 | 7.509 | -0.509 | 36.03 | 2.05 |
| Cl30 | 1 | 0.040 0.242 0.209 | 7 | 7.788 | -0.788 | 45.26 | 2.21 |
| Cl31 | 1 | 0.725 0.675 0.757 | 7 | 7.513 | -0.513 | 34.00 | 2.01 |
| Cl32 | 1 | 0.717 0.901 0.636 | 7 | 7.508 | -0.508 | 33.90 | 2.01 |
| Cl33 | 1 | 0.346 0.207 0.364 | 7 | 7.490 | -0.490 | 37.94 | 2.08 |
| Cl34 | 1 | 0.068 0.829 0.769 | 7 | 7.781 | -0.781 | 35.52 | 2.04 |
| Cl35 | 1 | 0.813 0.442 0.140 | 7 | 7.810 | -0.810 | 35.69 | 2.04 |
| Cl36 | 1 | 0.110 0.581 0.898 | 7 | 7.826 | -0.826 | 33.48 | 2.00 |

For an error bar the charges were found again in r²SCAN with lighter settings: 500 eV, a 2×1×1 mesh, a grid of 128×180×216 points and no rVV10.

```
* Integrated atomic properties
# Integrable properties 1 to 4
# Id   cp   ncp   Name  Z   mult     Volume            Pop             Lap          electrons
  1    1    1      Na   11  --   6.51420401E+01  1.01993348E+01  8.56084272E-02  6.11411086E+00
  2    2    2      Na   11  --   6.45628137E+01  1.04197333E+01  1.55610452E-01  6.11260522E+00
  3    3    3      Al   13  --   3.20398942E+01  1.04873281E+01 -9.72830055E-03  6.15959515E-01
  4    4    4      Al   13  --   3.31149904E+01  1.04616403E+01  2.26324142E-01  6.14163441E-01
  5    5    5      Al   13  --   3.29686333E+01  1.03325929E+01  1.15496213E-01  6.14657834E-01
  6    6    6      Al   13  --   3.22533157E+01  1.07796798E+01 -8.00447495E-02  6.16296789E-01
  7    7    7      Al   13  --   3.30953853E+01  1.02647463E+01  1.47253419E-01  6.13309641E-01
  8    8    8      Al   13  --   3.29772920E+01  1.06551301E+01  6.04426702E-01  6.14798433E-01
  9    9    9      Cl   17  --   2.30631356E+02  1.76954990E+01 -2.24381496E-01  7.79913046E+00
  10   10   10     Cl   17  --   2.44189717E+02  1.79470231E+01  8.77860809E-03  7.79079603E+00
  11   11   11     Cl   17  --   2.42787323E+02  1.82543991E+01 -3.10701272E-03  7.50727941E+00
  12   12   12     Cl   17  --   2.30671355E+02  1.75541703E+01  2.00118704E-01  7.80675477E+00
  13   13   13     Cl   17  --   2.30479353E+02  1.73976896E+01 -1.84975227E-02  7.83077114E+00
  14   14   14     Cl   17  --   2.70565312E+02  1.79635129E+01  1.92086715E-02  7.81044886E+00
  15   15   15     Cl   17  --   2.31404606E+02  1.70932824E+01  2.63754519E+00  7.49094153E+00
  16   16   16     Cl   17  --   2.34088907E+02  1.76407534E+01 -7.79524805E-02  7.80925301E+00
  17   17   17     Cl   17  --   2.45280811E+02  1.68721752E+01 -1.17849842E-01  7.50303908E+00
  18   18   18     Cl   17  --   2.31924942E+02  1.71351519E+01 -1.48794044E-01  7.50347077E+00
  19   19   19     Cl   17  --   2.38686004E+02  1.69968616E+01 -1.89470314E-01  7.51413341E+00
  20   20   20     Cl   17  --   2.97631367E+02  1.75324941E+01 -8.75252548E-02  7.78656452E+00
  21   21   21     Cl   17  --   2.29855762E+02  1.73070903E+01 -1.87556926E+00  7.51055097E+00
  22   22   22     Cl   17  --   2.55691282E+02  1.71908915E+01  2.48061434E-01  7.48843828E+00
  23   23   23     Cl   17  --   2.37260822E+02  1.72825071E+01  1.31911109E-01  7.50438888E+00
  24   24   24     Cl   17  --   2.40026191E+02  1.73968148E+01  2.40692916E-02  7.77883743E+00
  25   25   25     Cl   17  --   2.59374096E+02  1.72561858E+01 -3.82736292E-01  7.80841385E+00
  26   26   26     Cl   17  --   2.31927184E+02  1.72264556E+01 -1.94846137E-01  7.82057822E+00
  27   27   27     Cl   17  --   2.33972022E+02  1.78250011E+01  1.06110281E-01  7.79971781E+00
  28   28   28     Cl   17  --   2.70192414E+02  1.69041683E+01 -4.53007342E-02  7.49757059E+00
  29   29   29     Cl   17  --   2.42995396E+02  1.75863575E+01  1.80097756E-01  7.79081730E+00
  30   30   30     Cl   17  --   2.48004314E+02  1.73345912E+01  1.69072151E-01  7.50455408E+00
  31   31   31     Cl   17  --   2.35407396E+02  1.82634170E+01 -5.71408331E-01  7.80780007E+00
  32   32   32     Cl   17  --   2.31493302E+02  1.71200627E+01 -1.35493936E-02  7.82893020E+00
  33   33   33     Cl   17  --   2.67199603E+02  1.76749502E+01 -4.19415070E-02  7.55983826E+00
  34   34   34     Cl   17  --   2.58522996E+02  1.76306592E+01  5.58187655E-02  7.81209293E+00
  35   35   35     Cl   17  --   2.42243811E+02  1.82503862E+01 -1.91816676E-01  7.81203482E+00
  36   36   36     Cl   17  --   2.42290898E+02  1.71976466E+01  5.36160624E-02  7.49725969E+00
  37   37   37     Cl   17  --   2.42451723E+02  1.74198239E+01 -2.49302000E-01  7.50746524E+00
  38   38   38     Cl   17  --   3.06224519E+02  1.75669594E+01  1.59733773E-01  7.78698783E+00
  39   39   39     Cl   17  --   2.29530959E+02  1.70168568E+01  3.77288565E-01  7.51141103E+00
  40   40   40     Cl   17  --   2.28503732E+02  1.75943322E+01  2.00800444E-01  7.50880016E+00
  41   41   41     Cl   17  --   2.56321386E+02  1.69716466E+01 -2.51192079E-01  7.48832065E+00
  42   42   42     Cl   17  --   2.39785964E+02  1.76516460E+01 -1.61972215E-01  7.77876173E+00
  43   43   43     Cl   17  --   2.40660862E+02  1.76836815E+01  2.75226555E-02  7.80901215E+00
  44   44   44     Cl   17  --   2.25113020E+02  1.77831439E+01 -2.18450865E-01  7.82210530E+00
  45   45   45     Ti   22  --   7.00421354E+01  1.94377852E+01  9.01649682E-02  1.00741494E+01
  46   46   46     Ti   22  --   6.98487037E+01  1.90436914E+01  1.79447920E-01  1.00742391E+01
  47   47   47     Ti   22  --   6.71498146E+01  1.98129683E+01  1.06621479E-01  1.00334270E+01
  48   48   48     Ti   22  --   6.73206646E+01  1.91988189E+01  4.65873360E-02  9.99362061E+00
  49   49   49     Ti   22  --   6.97819228E+01  1.89497077E+01 -2.48371831E-01  1.00753178E+01
  50   50   50     Ti   22  --   6.80365486E+01  2.10093346E+01  6.41601920E-02  1.00379306E+01
  51   51   51     Br   35  --   3.07844979E+02  3.64103830E+01  2.24863178E-01  7.44399149E+00
  52   52   52     Br   35  --   2.62232025E+02  3.51581044E+01 -1.89523082E-02  7.45241788E+00
  53   53   53     Br   35  --   3.10585039E+02  3.72612413E+01 -3.23963949E-02  7.49558375E+00
  54   54   54     Br   35  --   2.64566210E+02  3.44875433E+01 -2.00240657E-01  7.44802677E+00
  55   55   55     Br   35  --   2.58892436E+02  8.43785535E+01 -8.74387770E-01  7.46089414E+00
  56   56   56     Br   35  --   2.82152009E+02  3.39465169E+01 -4.64385132E-01  7.42430175E+00
  57   57   57     Br   35  --   2.63557660E+02  3.42711006E+01  6.01749064E-02  7.43385278E+00
  58   58   58     Br   35  --   2.68395700E+02  3.39162635E+01  2.87677802E-01  7.44906974E+00
------------------------------------------------------------------------------------------------
  Sum                            1.17799509E+04  1.16010049E+03  5.39641665E-11  4.11999995E+02
```

critic2 took 22.3 s, reading the grids included, with 16 threads (AMD EPYC).

Then they were found with those settings in the hybrid HSE06.

```
       N       E                     dE             d eps       ncg     rms          rms(c)
DAV:   1    -0.304229373618E+03   -0.30423E+03   -0.65842E+00  1544   0.190E+01    0.137E+01
DAV:   2    -0.303992035532E+03    0.23734E+00   -0.71103E-01  1768   0.565E+00    0.131E+01
DAV:   3    -0.304016508036E+03   -0.24473E-01   -0.27076E-01  1824   0.300E+00    0.107E+01
DAV:   4    -0.304017076095E+03   -0.56806E-03   -0.36462E-02  1464   0.942E-01    0.807E+00
DAV:   5    -0.304008086492E+03    0.89896E-02   -0.53735E-03   896   0.753E-01    0.604E+00
DAV:   6    -0.304009622875E+03   -0.15364E-02   -0.20983E-02  1128   0.377E-01    0.453E+00
DAV:   7    -0.304008981316E+03    0.64156E-03   -0.97792E-04   656   0.394E-01    0.339E+00
DAV:   8    -0.304008907056E+03    0.74260E-04   -0.13208E-03   552   0.222E-01    0.254E+00
DAV:   9    -0.304008891601E+03    0.15455E-04   -0.76062E-04   528   0.273E-01    0.190E+00
DAV:  10    -0.304008896505E+03   -0.49038E-05   -0.74441E-04   528   0.176E-01    0.142E+00
DAV:  11    -0.304008927784E+03   -0.31279E-04   -0.52839E-04   528   0.245E-01    0.106E+00
DAV:  12    -0.304008961006E+03   -0.33222E-04   -0.44476E-04   528   0.151E-01    0.789E-01
DAV:  13    -0.304008992961E+03   -0.31955E-04   -0.35592E-04   528   0.193E-01    0.584E-01
DAV:  14    -0.304009018807E+03   -0.25846E-04   -0.27833E-04   528   0.125E-01
   1 F= -.30400902E+03 E0= -.30400902E+03  d E =-.340418E-25
```

```
* Integrated atomic properties
# Integrable properties 1 to 4
# Id   cp   ncp   Name  Z   mult     Volume            Pop             Lap          electrons
  1    1    1      Na   11  --   6.54507102E+01  1.02020528E+01  9.11860702E-02  6.11661242E+00
  2    2    2      Na   11  --   6.48809883E+01  1.04222487E+01  1.69306799E-01  6.11485048E+00
  3    3    3      Al   13  --   3.26405606E+01  1.05077241E+01 -7.71507881E-03  6.35657000E-01
  4    4    4      Al   13  --   3.37212930E+01  1.04816537E+01  2.20270618E-01  6.33394416E-01
  5    5    5      Al   13  --   3.35792549E+01  1.03527628E+01  1.26532076E-01  6.34073675E-01
  6    6    6      Al   13  --   3.28634848E+01  1.08001351E+01 -7.10140888E-02  6.35998419E-01
  7    7    7      Al   13  --   3.37028279E+01  1.02846867E+01  1.45646097E-01  6.32520167E-01
  8    8    8      Al   13  --   3.35898174E+01  1.06753981E+01  5.89674210E-01  6.34295519E-01
  9    9    9      Cl   17  --   2.30253042E+02  1.76896445E+01 -2.40732524E-01  7.79301888E+00
  10   10   10     Cl   17  --   2.43876706E+02  1.79421819E+01 -1.39393104E-03  7.78548268E+00
  11   11   11     Cl   17  --   2.42879642E+02  1.82691550E+01  4.63459008E-03  7.52211291E+00
  12   12   12     Cl   17  --   2.30282101E+02  1.75484982E+01  1.93721296E-01  7.80096425E+00
  13   13   13     Cl   17  --   2.30200652E+02  1.73898012E+01 -2.21445056E-02  7.82311353E+00
  14   14   14     Cl   17  --   2.70390805E+02  1.79582685E+01  2.67010783E-02  7.80561175E+00
  15   15   15     Cl   17  --   2.31476853E+02  1.71085697E+01  2.37177735E+00  7.50681994E+00
  16   16   16     Cl   17  --   2.33917367E+02  1.76352511E+01 -1.09920643E-01  7.80399954E+00
  17   17   17     Cl   17  --   2.45423854E+02  1.68871034E+01 -3.14324294E-02  7.51861013E+00
  18   18   18     Cl   17  --   2.32026075E+02  1.71496970E+01 -1.64931626E-01  7.51787126E+00
  19   19   19     Cl   17  --   2.38603404E+02  1.70114471E+01 -2.13496874E-01  7.52865397E+00
  20   20   20     Cl   17  --   2.97417303E+02  1.75279872E+01 -8.65821020E-02  7.78282635E+00
  21   21   21     Cl   17  --   2.29925014E+02  1.73215883E+01 -1.82413690E+00  7.52487575E+00
  22   22   22     Cl   17  --   2.55792473E+02  1.72060000E+01  2.86082790E-01  7.50416596E+00
  23   23   23     Cl   17  --   2.37542648E+02  1.72987585E+01  1.45444352E-01  7.52040705E+00
  24   24   24     Cl   17  --   2.39669630E+02  1.73916591E+01  2.21886971E-02  7.77351809E+00
  25   25   25     Cl   17  --   2.58998386E+02  1.72507846E+01 -3.78104754E-01  7.80337749E+00
  26   26   26     Cl   17  --   2.31756493E+02  1.72187274E+01 -1.95178055E-01  7.81299461E+00
  27   27   27     Cl   17  --   2.33605950E+02  1.78190966E+01  9.59334423E-02  7.79382765E+00
  28   28   28     Cl   17  --   2.70599748E+02  1.69207574E+01 -6.12766212E-02  7.51398836E+00
  29   29   29     Cl   17  --   2.42645278E+02  1.75815161E+01  1.87980066E-01  7.78573551E+00
  30   30   30     Cl   17  --   2.48205733E+02  1.73507843E+01  1.52468923E-01  7.52063453E+00
  31   31   31     Cl   17  --   2.35039682E+02  1.82577559E+01 -5.74674189E-01  7.80216842E+00
  32   32   32     Cl   17  --   2.31219785E+02  1.71121649E+01 -2.01635066E-02  7.82099762E+00
  33   33   33     Cl   17  --   2.67457792E+02  1.76874534E+01 -3.40209240E-02  7.57274773E+00
  34   34   34     Cl   17  --   2.58281511E+02  1.76257249E+01  5.27922474E-02  7.80750434E+00
  35   35   35     Cl   17  --   2.42028395E+02  1.82450590E+01 -1.74476983E-01  7.80685016E+00
  36   36   36     Cl   17  --   2.42389799E+02  1.72123922E+01  2.25831224E-02  7.51242266E+00
  37   37   37     Cl   17  --   2.42486910E+02  1.74358082E+01 -2.71510193E-01  7.52311174E+00
  38   38   38     Cl   17  --   3.05925859E+02  1.75621532E+01  1.61625553E-01  7.78231046E+00
  39   39   39     Cl   17  --   2.29761660E+02  1.70312904E+01  4.26458832E-01  7.52590345E+00
  40   40   40     Cl   17  --   2.28589617E+02  1.76087905E+01  3.52024923E-01  7.52336779E+00
  41   41   41     Cl   17  --   2.56367657E+02  1.69865353E+01 -2.54611434E-01  7.50354552E+00
  42   42   42     Cl   17  --   2.39459253E+02  1.76464896E+01 -1.70097181E-01  7.77386665E+00
  43   43   43     Cl   17  --   2.40231790E+02  1.76781822E+01  4.03653013E-02  7.80371742E+00
  44   44   44     Cl   17  --   2.24892613E+02  1.77753165E+01 -1.86672940E-01  7.81431336E+00
  45   45   45     Ti   22  --   6.95644519E+01  1.93788677E+01  1.19985578E-01  1.00142981E+01
  46   46   46     Ti   22  --   6.93778153E+01  1.89849266E+01  1.97980573E-01  1.00143554E+01
  47   47   47     Ti   22  --   6.66425530E+01  1.97508255E+01  1.01983572E-01  9.97182145E+00
  48   48   48     Ti   22  --   6.67165740E+01  1.91333244E+01  6.23791685E-02  9.93070659E+00
  49   49   49     Ti   22  --   6.93039539E+01  1.88902968E+01 -2.81452061E-01  1.00151596E+01
  50   50   50     Ti   22  --   6.75210845E+01  2.09491432E+01  7.51776599E-02  9.97706768E+00
  51   51   51     Br   35  --   3.08369104E+02  3.64251229E+01  2.17797017E-01  7.45897786E+00
  52   52   52     Br   35  --   2.62339732E+02  3.51724131E+01 -7.80422305E-02  7.46664529E+00
  53   53   53     Br   35  --   3.11129694E+02  3.72735900E+01 -4.00395331E-02  7.50858785E+00
  54   54   54     Br   35  --   2.64970292E+02  3.45014474E+01 -2.03726505E-01  7.46176038E+00
  55   55   55     Br   35  --   2.58990298E+02  8.43930732E+01 -7.24414860E-01  7.47574322E+00
  56   56   56     Br   35  --   2.82423982E+02  3.39615746E+01 -5.65006403E-01  7.43980892E+00
  57   57   57     Br   35  --   2.63799110E+02  3.42854006E+01  4.04426532E-02  7.44821844E+00
  58   58   58     Br   35  --   2.68751859E+02  3.39310403E+01  2.85824418E-01  7.46400448E+00
------------------------------------------------------------------------------------------------
  Sum                            1.17799509E+04  1.16010010E+03  5.94635452E-12  4.11999995E+02
```

The error bar is the root of the sum of the squares of the two changes in each element's mean. It covers the settings and the choice between these two functionals, and not the choice of how to divide space.

| Element | First run (e) | Lighter settings (e) | HSE06 (e) | ± |
| --- | --- | --- | --- | --- |
| Na | +0.886 | +0.887 | +0.884 | 0.002 |
| Ti | +1.955 | +1.952 | +2.013 | 0.061 |
| Al | +2.391 | +2.385 | +2.366 | 0.020 |
| Br | -0.451 | -0.451 | -0.465 | 0.014 |
| Cl | -0.673 | -0.672 | -0.675 | 0.004 |

Hirshfeld's rule divides space otherwise. It shares the density at each point among the atoms in proportion to their free, neutral densities, and usually gives smaller charges. Here it was applied to the smooth valence density of the first run.

```
* Integrated atomic properties
# Integrable properties 1 to 4
# Id   cp   ncp   Name  Z   mult     Volume            Pop             Lap          electrons
  1    1    1      Na   11  --   1.76011418E+02  1.08274793E+01  1.60731034E+00  6.81645140E+00
  2    2    2      Na   11  --   1.74208567E+02  1.08230599E+01  1.63074796E+00  6.81858357E+00
  3    3    3      Al   13  --   2.01626455E+02  1.27010216E+01  3.23180841E+00  2.71552118E+00
  4    4    4      Al   13  --   1.79777330E+02  1.25444786E+01  3.21062584E+00  2.68340920E+00
  5    5    5      Al   13  --   1.86849239E+02  1.28269212E+01  3.23873575E+00  2.70266026E+00
  6    6    6      Al   13  --   2.04981578E+02  1.26252802E+01  3.21840109E+00  2.71383646E+00
  7    7    7      Al   13  --   1.83906323E+02  1.25601301E+01  3.22406220E+00  2.68153909E+00
  8    8    8      Al   13  --   1.85745992E+02  1.25537610E+01  3.21230792E+00  2.70239612E+00
  9    9    9      Cl   17  --   1.76370714E+02  1.70336814E+01 -1.11020538E+00  7.11908907E+00
  10   10   10     Cl   17  --   1.91210603E+02  1.69216900E+01 -9.89525554E-01  7.14807901E+00
  11   11   11     Cl   17  --   1.99801857E+02  1.68321458E+01 -7.17225287E-01  7.10635587E+00
  12   12   12     Cl   17  --   1.75066606E+02  1.69994309E+01 -1.10788789E+00  7.13654646E+00
  13   13   13     Cl   17  --   1.72867377E+02  1.69329249E+01 -1.38188464E+00  7.01626195E+00
  14   14   14     Cl   17  --   2.03759303E+02  1.68028202E+01 -1.10501448E+00  7.14002564E+00
  15   15   15     Cl   17  --   1.91642677E+02  1.75017849E+01 -7.17307317E-01  7.09301451E+00
  16   16   16     Cl   17  --   1.80476625E+02  1.69367783E+01 -1.10022717E+00  7.13608938E+00
  17   17   17     Cl   17  --   1.97482214E+02  1.71814129E+01 -7.61774549E-01  7.08947821E+00
  18   18   18     Cl   17  --   1.92102584E+02  1.68433666E+01 -7.14680957E-01  7.10042642E+00
  19   19   19     Cl   17  --   1.93616774E+02  1.72791827E+01 -7.47863097E-01  7.10619048E+00
  20   20   20     Cl   17  --   2.30098668E+02  1.68610733E+01 -9.29222342E-01  7.16781061E+00
  21   21   21     Cl   17  --   1.89808425E+02  1.72063674E+01 -7.31476013E-01  7.10652080E+00
  22   22   22     Cl   17  --   2.04697935E+02  1.72700285E+01 -7.30410562E-01  7.08847389E+00
  23   23   23     Cl   17  --   1.96643757E+02  1.71504833E+01 -7.13750418E-01  7.10835874E+00
  24   24   24     Cl   17  --   1.92428464E+02  1.69364114E+01 -9.34402794E-01  7.14804141E+00
  25   25   25     Cl   17  --   1.97046468E+02  1.80980271E+01 -1.09556965E+00  7.13645116E+00
  26   26   26     Cl   17  --   1.75800643E+02  1.72336161E+01 -1.36441407E+00  7.01560409E+00
  27   27   27     Cl   17  --   1.77739545E+02  1.75324732E+01 -1.12285105E+00  7.11727301E+00
  28   28   28     Cl   17  --   2.21419789E+02  1.72306898E+01 -6.78681100E-01  7.11034532E+00
  29   29   29     Cl   17  --   1.90650050E+02  1.81205378E+01 -9.90338317E-01  7.15130317E+00
  30   30   30     Cl   17  --   2.02810794E+02  1.80876705E+01 -7.30320075E-01  7.10561016E+00
  31   31   31     Cl   17  --   1.78027638E+02  1.76225558E+01 -1.11910353E+00  7.13668325E+00
  32   32   32     Cl   17  --   1.74202271E+02  1.70492220E+01 -1.37677873E+00  7.01339623E+00
  33   33   33     Cl   17  --   2.02343327E+02  1.67468049E+01 -8.85588984E-01  7.09650989E+00
  34   34   34     Cl   17  --   1.93136403E+02  1.82074522E+01 -1.12922096E+00  7.14217260E+00
  35   35   35     Cl   17  --   1.85226796E+02  1.69873858E+01 -1.10882280E+00  7.13924037E+00
  36   36   36     Cl   17  --   1.97895119E+02  1.71187141E+01 -7.35555350E-01  7.09123045E+00
  37   37   37     Cl   17  --   1.95710591E+02  1.69727261E+01 -7.41412709E-01  7.10105016E+00
  38   38   38     Cl   17  --   2.34443333E+02  1.70095769E+01 -9.22361097E-01  7.16809391E+00
  39   39   39     Cl   17  --   1.89098802E+02  1.73541025E+01 -7.31645343E-01  7.10732011E+00
  40   40   40     Cl   17  --   1.89024632E+02  1.72363646E+01 -7.24924857E-01  7.10572263E+00
  41   41   41     Cl   17  --   2.03912024E+02  1.69970872E+01 -7.27030538E-01  7.08642051E+00
  42   42   42     Cl   17  --   1.90880684E+02  1.73065581E+01 -9.44722036E-01  7.14738451E+00
  43   43   43     Cl   17  --   1.85203267E+02  1.84297665E+01 -1.09024783E+00  7.13941941E+00
  44   44   44     Cl   17  --   1.71541320E+02  1.66578271E+01 -1.36700338E+00  7.01463627E+00
  45   45   45     Ti   22  --   2.40030004E+02  2.14322732E+01  2.70140209E+00  1.16144511E+01
  46   46   46     Ti   22  --   2.22718487E+02  2.21344549E+01  2.69026470E+00  1.16121735E+01
  47   47   47     Ti   22  --   2.49362023E+02  2.15309151E+01  2.74210963E+00  1.15910361E+01
  48   48   48     Ti   22  --   2.50046419E+02  2.09367382E+01  2.86399982E+00  1.15888197E+01
  49   49   49     Ti   22  --   2.20570930E+02  2.28445214E+01  2.68077053E+00  1.16133910E+01
  50   50   50     Ti   22  --   2.60149386E+02  2.11410669E+01  2.71658254E+00  1.15868981E+01
  51   51   51     Br   35  --   2.64334743E+02  3.68101060E+01 -5.73240907E-01  7.08815272E+00
  52   52   52     Br   35  --   2.27302254E+02  3.36933864E+01 -6.02104068E-01  7.08050591E+00
  53   53   53     Br   35  --   2.52339811E+02  3.40732601E+01 -7.35998989E-01  7.06874953E+00
  54   54   54     Br   35  --   2.27969242E+02  3.56017144E+01 -6.02502876E-01  7.08090816E+00
  55   55   55     Br   35  --   2.24312157E+02  3.37202962E+01 -6.24869347E-01  7.08292915E+00
  56   56   56     Br   35  --   2.42045693E+02  3.36913124E+01 -5.85715206E-01  7.06346143E+00
  57   57   57     Br   35  --   2.28928506E+02  3.44946885E+01 -5.73702253E-01  7.07177899E+00
  58   58   58     Br   35  --   2.32546284E+02  3.41447065E+01 -5.91544320E-01  7.08571684E+00
------------------------------------------------------------------------------------------------
  Sum                            1.17799509E+04  1.12440031E+03  5.61340641E-10  4.11999999E+02
```

critic2 took 53.3 s, reading the grids included, with 16 threads (AMD EPYC).

| Element | Valence | Mean N | Hirshfeld charge (e) | Bader charge (e) |
| --- | --- | --- | --- | --- |
| Na | 7 | 6.818 | +0.182 | +0.886 |
| Ti | 12 | 11.601 | +0.399 | +1.955 |
| Al | 3 | 2.700 | +0.300 | +2.391 |
| Br | 7 | 7.078 | -0.078 | -0.451 |
| Cl | 7 | 7.109 | -0.109 | -0.673 |

The nominal charges are oxidation states that were assumed with the composition, and not calculated, so they need not be this structure's. Against them the mean Bader charges are Na +0.89 for +1 (89%), Ti +1.96 for +4 (49%), Al +2.39 for +3 (80%), Br -0.45 for -1 (45%) and Cl -0.67 for -1 (67%).

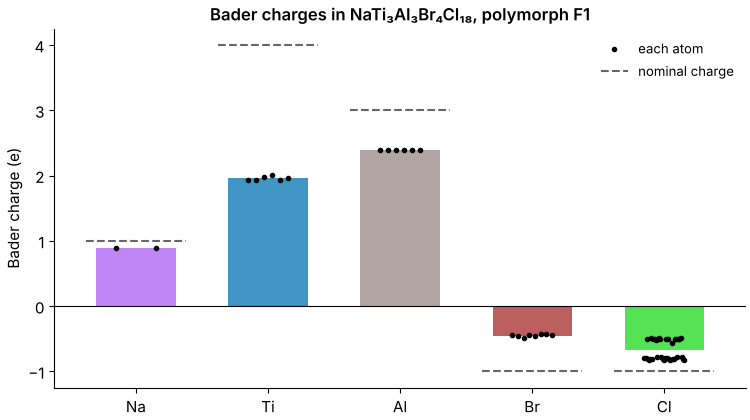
Ordering F1-1070 (P1). The Bader charge of each atom (dots) and each element's mean (bars), with the assumed nominal charges (dashed).

Neighbours are pairs with no third atom in the sphere that they span, and within 1.2 times either atom's nearest distance, with each distance scaled by the two covalent radii. A contact with under a fifth of the density of the densest one between the same elements is left out, as is one whose line dips twice. Along each pair's straight line the density of all electrons was interpolated, and its least value found. That lies close to the bond critical point of an unbent bond. It is low where closed shells touch, and higher where electrons are shared. Its place divides the distance into two radii.

| Pair | Distance (Å) | In the cell | Least density (e/Å³) | First radius (Å) | Second radius (Å) |
| --- | --- | --- | --- | --- | --- |
| Ti3–Cl14 | 2.163 | 1 | 0.737 | 1.02 | 1.15 |
| Ti6–Cl33 | 2.164 | 1 | 0.735 | 1.02 | 1.15 |
| Ti3–Cl7 | 2.165 | 1 | 0.735 | 1.02 | 1.15 |
| Ti6–Cl28 | 2.168 | 1 | 0.730 | 1.02 | 1.15 |
| Ti3–Cl9 | 2.170 | 1 | 0.726 | 1.02 | 1.15 |
| Ti1–Cl3 | 2.171 | 1 | 0.722 | 1.02 | 1.15 |
| Ti2–Cl10 | 2.171 | 1 | 0.722 | 1.02 | 1.15 |
| Ti5–Cl32 | 2.171 | 1 | 0.722 | 1.02 | 1.15 |
| Ti1–Cl11 | 2.172 | 1 | 0.721 | 1.02 | 1.15 |
| Ti2–Cl13 | 2.172 | 1 | 0.721 | 1.02 | 1.15 |
| Ti4–Cl22 | 2.172 | 1 | 0.722 | 1.02 | 1.15 |
| Ti4–Cl29 | 2.173 | 1 | 0.721 | 1.02 | 1.15 |
| Ti5–Cl31 | 2.173 | 1 | 0.718 | 1.02 | 1.15 |
| Ti4–Cl20 | 2.174 | 1 | 0.719 | 1.00 | 1.17 |
| Ti4–Cl15 | 2.176 | 1 | 0.715 | 1.00 | 1.18 |
| Ti6–Cl25 | 2.203 | 1 | 0.669 | 1.01 | 1.19 |
| Ti6–Br6 | 2.309 | 1 | 0.632 | 1.06 | 1.25 |
| Ti5–Br7 | 2.311 | 1 | 0.628 | 1.06 | 1.25 |
| Ti2–Br4 | 2.317 | 1 | 0.619 | 1.07 | 1.25 |
| Ti1–Br1 | 2.322 | 1 | 0.616 | 1.07 | 1.25 |
| Ti1–Br8 | 2.322 | 1 | 0.613 | 1.04 | 1.28 |
| Ti2–Br2 | 2.322 | 1 | 0.614 | 1.07 | 1.25 |
| Ti5–Br5 | 2.326 | 1 | 0.607 | 1.05 | 1.28 |
| Ti3–Br3 | 2.346 | 1 | 0.584 | 1.06 | 1.29 |
| Al2–Cl16 | 2.074 | 1 | 0.562 | 0.79 | 1.29 |
| Al5–Cl34 | 2.074 | 1 | 0.561 | 0.79 | 1.29 |
| Al3–Cl21 | 2.083 | 1 | 0.549 | 0.79 | 1.29 |
| Al4–Cl30 | 2.084 | 1 | 0.548 | 0.79 | 1.29 |
| Al1–Cl12 | 2.085 | 1 | 0.547 | 0.79 | 1.29 |
| Al6–Cl2 | 2.087 | 1 | 0.544 | 0.79 | 1.29 |
| Al2–Cl1 | 2.105 | 1 | 0.520 | 0.80 | 1.31 |
| Al5–Cl19 | 2.108 | 1 | 0.517 | 0.80 | 1.31 |
| Al1–Cl17 | 2.121 | 1 | 0.504 | 0.81 | 1.32 |
| Al4–Cl35 | 2.121 | 1 | 0.504 | 0.81 | 1.32 |
| Al1–Cl8 | 2.123 | 1 | 0.501 | 0.81 | 1.32 |
| Al3–Cl4 | 2.123 | 1 | 0.499 | 0.81 | 1.32 |
| Al6–Cl23 | 2.124 | 1 | 0.498 | 0.81 | 1.32 |
| Al4–Cl27 | 2.126 | 1 | 0.498 | 0.81 | 1.32 |
| Al3–Cl26 | 2.130 | 1 | 0.492 | 0.81 | 1.32 |
| Al6–Cl6 | 2.131 | 1 | 0.492 | 0.81 | 1.32 |
| Al5–Cl5 | 2.233 | 1 | 0.387 | 0.83 | 1.41 |
| Al2–Cl24 | 2.239 | 1 | 0.383 | 0.83 | 1.41 |
| Al5–Cl18 | 2.241 | 1 | 0.381 | 0.83 | 1.41 |
| Al2–Cl36 | 2.244 | 1 | 0.377 | 0.83 | 1.41 |
| Al4–Cl24 | 2.297 | 1 | 0.327 | 0.85 | 1.45 |
| Al6–Cl36 | 2.301 | 1 | 0.328 | 0.85 | 1.45 |
| Al1–Cl5 | 2.303 | 1 | 0.322 | 0.85 | 1.45 |
| Al3–Cl18 | 2.304 | 1 | 0.325 | 0.85 | 1.45 |
| Na2–Cl4 | 2.736 | 1 | 0.091 | 1.12 | 1.61 |
| Na1–Cl23 | 2.754 | 1 | 0.087 | 1.13 | 1.62 |
| Na2–Cl6 | 2.783 | 1 | 0.084 | 1.14 | 1.64 |
| Na1–Cl19 | 2.789 | 1 | 0.079 | 1.14 | 1.65 |
| Na1–Cl26 | 2.792 | 1 | 0.081 | 1.14 | 1.65 |
| Na2–Cl35 | 2.792 | 1 | 0.085 | 1.14 | 1.65 |
| Na1–Cl8 | 2.807 | 1 | 0.082 | 1.15 | 1.66 |
| Na2–Cl1 | 2.818 | 1 | 0.073 | 1.16 | 1.66 |
| Na2–Cl27 | 2.823 | 1 | 0.079 | 1.16 | 1.67 |
| Na1–Cl17 | 2.827 | 1 | 0.079 | 1.16 | 1.67 |
| Na2–Cl25 | 2.920 | 1 | 0.057 | 1.20 | 1.72 |
| Na1–Br3 | 3.023 | 1 | 0.059 | 1.18 | 1.84 |
| Na1–Al1 | 3.438 | 1 | 0.049 | 1.27 | 2.17 |
| Na2–Al4 | 3.438 | 1 | 0.050 | 1.27 | 2.17 |

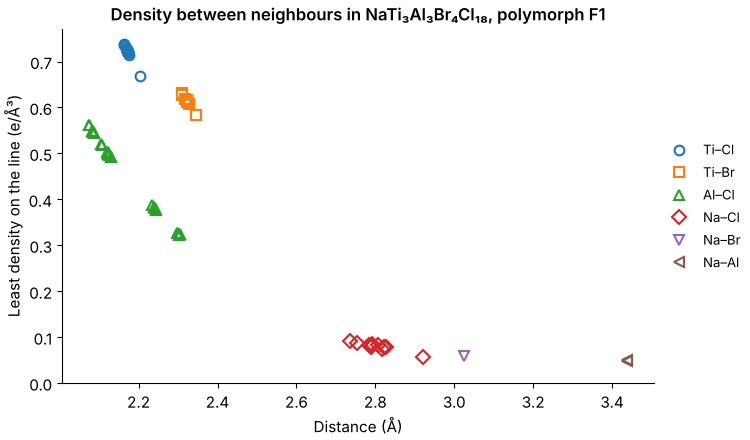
Ordering F1-1070 (P1). The least electron density on the straight line between each pair of neighbours, against their distance.

This is the density in e/Å³ along the densest contact of each pair of elements, against the share of the way from the first atom to the second.

| Share | Ti–Cl, 2.16 Å | Ti–Br, 2.31 Å | Al–Cl, 2.07 Å | Na–Cl, 2.74 Å | Na–Br, 3.02 Å | Na–Al, 3.44 Å |
| --- | --- | --- | --- | --- | --- | --- |
| 0.15 | 11.2 | 10.3 | 17.2 | 7.09 | 5.06 | 3.1 |
| 0.20 | 7.83 | 7 | 5.99 | 2.42 | 1.54 | 0.806 |
| 0.25 | 4.75 | 3.9 | 2.11 | 0.834 | 0.481 | 0.228 |
| 0.30 | 2.58 | 2.01 | 0.906 | 0.306 | 0.166 | 0.0825 |
| 0.35 | 1.42 | 1.1 | 0.593 | 0.135 | 0.0749 | 0.0513 |
| 0.40 | 0.91 | 0.731 | 0.572 | 0.0918 | 0.0591 | 0.052 |
| 0.45 | 0.745 | 0.633 | 0.659 | 0.104 | 0.0751 | 0.0628 |
| 0.50 | 0.769 | 0.672 | 0.806 | 0.153 | 0.115 | 0.0791 |
| 0.55 | 0.913 | 0.8 | 1 | 0.245 | 0.188 | 0.0996 |
| 0.60 | 1.15 | 0.998 | 1.26 | 0.401 | 0.312 | 0.124 |
| 0.65 | 1.46 | 1.27 | 1.56 | 0.657 | 0.517 | 0.15 |
| 0.70 | 1.82 | 1.69 | 1.88 | 1.04 | 0.84 | 0.177 |
| 0.75 | 2.16 | 2.79 | 2.21 | 1.55 | 1.33 | 0.222 |
| 0.80 | 3.15 | 7.58 | 3.58 | 2.05 | 2.38 | 0.452 |
| 0.85 | 10.5 | 29.6 | 12.9 | 3.66 | 8.33 | 2.07 |

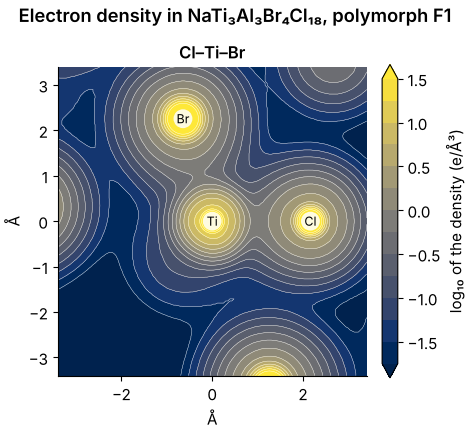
Ordering F1-1070 (P1). The density of all electrons in a plane through Cl–Ti–Br, with contours a quarter of a decade apart. Atoms within 0.35 Å of a plane are labelled.

The electron localisation function, ELF, is near 1 where electrons pair, 0.5 in a uniform gas, and near 0 between closed shells. It was found from the smooth valence orbitals on a grid of 56×80×90 points, so it is only qualitative near a nucleus, and means nothing inside the cores. These are its values along the same lines.

| Share | Ti–Cl | Ti–Br | Al–Cl | Na–Cl | Na–Br | Na–Al |
| --- | --- | --- | --- | --- | --- | --- |
| 0.25 | 0.78 | 0.76 | 0.44 | 0.34 | 0.31 | 0.14 |
| 0.30 | 0.65 | 0.59 | 0.64 | 0.17 | 0.09 | 0.02 |
| 0.35 | 0.42 | 0.36 | 0.76 | 0.03 | 0.01 | 0.01 |
| 0.40 | 0.26 | 0.26 | 0.82 | 0.02 | 0.02 | 0.03 |
| 0.45 | 0.29 | 0.35 | 0.85 | 0.10 | 0.15 | 0.05 |
| 0.50 | 0.48 | 0.57 | 0.86 | 0.46 | 0.54 | 0.07 |
| 0.55 | 0.70 | 0.74 | 0.87 | 0.75 | 0.78 | 0.09 |
| 0.60 | 0.81 | 0.82 | 0.86 | 0.85 | 0.85 | 0.12 |
| 0.65 | 0.84 | 0.84 | 0.84 | 0.88 | 0.88 | 0.15 |
| 0.70 | 0.82 | 0.82 | 0.80 | 0.90 | 0.90 | 0.17 |
| 0.75 | 0.76 | 0.77 | 0.71 | 0.89 | 0.89 | 0.15 |

| Pair | Mean ELF where the density is least |
| --- | --- |
| Ti–Cl | 0.35 |
| Ti–Br | 0.37 |
| Al–Cl | 0.80 |
| Na–Cl | 0.02 |
| Na–Br | 0.02 |
| Na–Al | 0.02 |

Only the outer shell of Al counts in this ELF, which raises it beside that element even where a bond is ionic. A high value there doesn't show covalent bonding.

Its maxima above 0.6 that lie over 0.45 Å from every nucleus mark bonding pairs, lone pairs, or the closed outer shell of an anion or a cation. One this close to a heavy atom can lie inside its core. In a void with almost no density the function is unreliable. Those over 0.5 Å beyond the nearest atom's covalent radius aren't listed. This is the highest beside each site.

| Nearest site | ELF | Fractional position | Distance (Å) | Next nearest | Its distance (Å) |
| --- | --- | --- | --- | --- | --- |
| Cl36 | 0.92 | 0.089 0.612 0.944 | 0.79 | Al2 | 2.64 |
| Cl5 | 0.92 | 0.161 0.825 0.000 | 0.77 | Al5 | 2.60 |
| Cl24 | 0.92 | 0.143 0.312 0.000 | 0.76 | Al2 | 2.61 |
| Cl18 | 0.92 | 0.071 0.112 0.933 | 0.77 | Al5 | 2.58 |
| Cl4 | 0.91 | 0.375 0.275 0.844 | 0.78 | Al3 | 2.60 |
| Cl26 | 0.91 | 0.429 0.075 0.067 | 0.79 | Al3 | 2.62 |
| Cl23 | 0.91 | 0.393 0.762 0.844 | 0.79 | Al6 | 2.49 |
| Cl6 | 0.91 | 0.411 0.575 0.078 | 0.81 | Al6 | 2.62 |
| Cl17 | 0.91 | 0.875 0.962 0.189 | 0.80 | Al1 | 2.58 |
| Cl1 | 0.91 | 0.750 0.438 0.833 | 0.79 | Al2 | 2.48 |
| Cl35 | 0.90 | 0.857 0.488 0.167 | 0.77 | Al4 | 2.57 |
| Cl27 | 0.90 | 0.768 0.150 0.033 | 0.76 | Al4 | 2.53 |
| Cl19 | 0.90 | 0.768 0.000 0.878 | 0.77 | Al5 | 2.46 |
| Cl8 | 0.90 | 0.786 0.638 0.000 | 0.79 | Al1 | 2.61 |
| Cl16 | 0.90 | 0.161 0.325 0.767 | 0.79 | Al2 | 2.54 |
| Br3 | 0.90 | 0.357 0.888 0.189 | 0.80 | Ti3 | 2.79 |
| Cl30 | 0.90 | 0.107 0.275 0.233 | 0.79 | Al4 | 2.53 |
| Cl2 | 0.90 | 0.429 0.525 0.744 | 0.79 | Al6 | 2.49 |
| Cl34 | 0.90 | 0.054 0.850 0.722 | 0.77 | Al5 | 2.51 |
| Cl21 | 0.90 | 0.357 0.000 0.733 | 0.76 | Al3 | 2.48 |
| Cl12 | 0.90 | 0.107 0.750 0.222 | 0.78 | Al1 | 2.44 |
| Br1 | 0.90 | 0.054 0.500 0.322 | 0.82 | Ti1 | 2.78 |
| Br7 | 0.90 | 0.339 0.788 0.622 | 0.82 | Ti5 | 2.84 |
| Br4 | 0.90 | 0.679 0.138 0.789 | 0.80 | Ti2 | 2.79 |
| Br2 | 0.90 | 0.786 0.138 0.500 | 0.85 | Ti2 | 2.79 |
| Br5 | 0.90 | 0.786 0.650 0.489 | 0.82 | Ti5 | 2.83 |
| Br6 | 0.90 | 0.750 0.388 0.367 | 0.84 | Ti6 | 2.83 |
| Br8 | 0.90 | 0.036 0.625 0.622 | 0.82 | Ti1 | 2.76 |
| Cl25 | 0.90 | 0.357 0.350 0.156 | 0.80 | Ti6 | 2.71 |
| Cl28 | 0.90 | 0.714 0.112 0.278 | 0.78 | Ti6 | 2.66 |
| Cl9 | 0.90 | 0.643 0.600 0.222 | 0.74 | Ti3 | 2.67 |
| Cl20 | 0.90 | 0.054 0.025 0.333 | 0.78 | Ti4 | 2.65 |
| Cl33 | 0.90 | 0.357 0.188 0.411 | 0.76 | Ti6 | 2.67 |
| Cl22 | 0.90 | 0.036 0.775 0.456 | 0.78 | Ti4 | 2.66 |
| Cl14 | 0.90 | 0.375 0.688 0.422 | 0.79 | Ti3 | 2.68 |
| Cl29 | 0.90 | 0.393 0.975 0.544 | 0.76 | Ti4 | 2.62 |
| Cl15 | 0.90 | 0.071 0.050 0.678 | 0.79 | Ti4 | 2.72 |
| Cl13 | 0.90 | 0.679 0.450 0.656 | 0.76 | Ti2 | 2.72 |
| Cl31 | 0.90 | 0.696 0.625 0.778 | 0.78 | Ti5 | 2.72 |
| Cl11 | 0.90 | 0.411 0.450 0.544 | 0.77 | Ti1 | 2.71 |
| Cl7 | 0.90 | 0.732 0.912 0.367 | 0.76 | Ti3 | 2.64 |
| Cl10 | 0.90 | 0.357 0.275 0.667 | 0.77 | Ti2 | 2.63 |
| Cl3 | 0.90 | 0.054 0.262 0.467 | 0.77 | Ti1 | 2.67 |
| Cl32 | 0.90 | 0.679 0.950 0.656 | 0.79 | Ti5 | 2.71 |
| Ti3 | 0.87 | 0.500 0.800 0.311 | 0.52 | Cl7 | 2.04 |
| Ti1 | 0.86 | 0.143 0.450 0.533 | 0.50 | Cl3 | 2.06 |
| Ti6 | 0.86 | 0.536 0.238 0.311 | 0.52 | Cl33 | 2.01 |
| Ti5 | 0.86 | 0.625 0.762 0.667 | 0.52 | Cl31 | 2.03 |
| Ti4 | 0.86 | 0.125 0.012 0.500 | 0.53 | Cl20 | 1.99 |
| Ti2 | 0.86 | 0.679 0.238 0.633 | 0.48 | Cl13 | 2.13 |

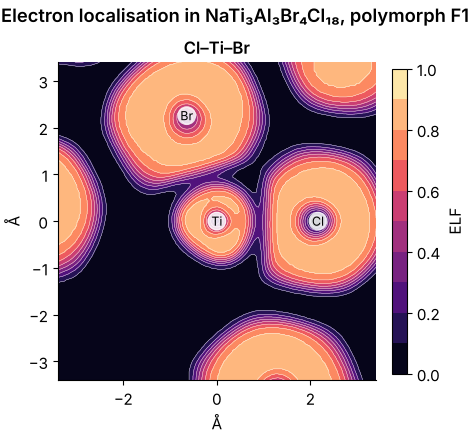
Ordering F1-1070 (P1). The electron localisation function of the valence electrons in a plane through Cl–Ti–Br. Atoms within 0.35 Å of a plane are labelled, and values inside their cores mean nothing. Any specks or ragged edges where the density is low are numerical noise.

VASP averages an electron's electrostatic energy in the smooth density over a small sphere round each nucleus. Between atoms of one element, a lower energy tends to bind the core electrons more tightly. It isn't a core level, which also feels exchange and correlation, and the true shape of the atom's own shells inside its sphere. So calculated core levels can split by more or less. These are VASP's values in eV, with the atoms in order of atomic number.

```
 average (electrostatic) potential at core
       1 -52.7335       2 -52.6817       3 -82.7652       4 -83.2067       5 -82.8080
       6 -82.7229       7 -83.2408       8 -82.8229       9-152.7725      10-152.2316
      11-152.7545      12-152.6231      13-153.9226      14-152.6999      15-153.0069
      16-152.6242      17-153.0665      18-152.7206      19-152.7658      20-152.2693
      21-152.7458      22-153.0196      23-152.8014      24-152.3544      25-152.6041
      26-153.9131      27-152.8383      28-152.8047      29-152.2022      30-152.8144
      31-152.6461      32-153.9118      33-153.1446      34-152.7035      35-152.6029
      36-153.0304      37-152.8210      38-152.2158      39-152.7658      40-152.7558
      41-152.9986      42-152.4067      43-152.5563      44-153.9082      45-109.5683
      46-109.5505      47-109.9466      48-109.7370      49-109.5592      50-109.9132
      51 -69.1736      52 -69.2029      53 -69.5712      54 -69.1700      55 -69.2240
      56 -69.4095      57 -69.1580      58 -69.1751
```

| Site | Energy at the core (eV) | Below the element's mean (eV) | Madelung potential of the Bader charges (V) | Of the nominal charges (V) |
| --- | --- | --- | --- | --- |
| Na1 | -52.733 | +0.03 | -6.73 | -8.53 |
| Na2 | -52.682 | -0.03 | -6.77 | -8.46 |
| Ti1 | -109.568 | -0.14 | -14.90 | -29.75 |
| Ti2 | -109.550 | -0.16 | -14.59 | -29.09 |
| Ti3 | -109.947 | +0.23 | -14.56 | -28.94 |
| Ti4 | -109.737 | +0.02 | -15.89 | -30.54 |
| Ti5 | -109.559 | -0.15 | -14.58 | -29.19 |
| Ti6 | -109.913 | +0.20 | -14.46 | -28.71 |
| Al1 | -82.765 | -0.16 | -18.02 | -23.24 |
| Al2 | -83.207 | +0.28 | -17.62 | -22.64 |
| Al3 | -82.808 | -0.12 | -18.63 | -23.80 |
| Al4 | -82.723 | -0.20 | -17.97 | -23.07 |
| Al5 | -83.241 | +0.31 | -17.67 | -22.73 |
| Al6 | -82.823 | -0.10 | -18.48 | -23.64 |
| Br1 | -69.174 | -0.09 | +3.44 | +8.53 |
| Br2 | -69.203 | -0.06 | +4.13 | +9.97 |
| Br3 | -69.571 | +0.31 | +5.37 | +10.91 |
| Br4 | -69.170 | -0.09 | +4.49 | +10.23 |
| Br5 | -69.224 | -0.04 | +4.23 | +9.87 |
| Br6 | -69.409 | +0.15 | +4.27 | +10.12 |
| Br7 | -69.158 | -0.10 | +3.96 | +10.06 |
| Br8 | -69.175 | -0.09 | +3.98 | +9.41 |
| Cl1 | -152.773 | -0.06 | +9.64 | +11.35 |
| Cl2 | -152.232 | -0.60 | +8.38 | +10.38 |
| Cl3 | -152.755 | -0.08 | +4.73 | +10.85 |
| Cl4 | -152.623 | -0.21 | +9.20 | +10.92 |
| Cl5 | -153.923 | +1.09 | +12.32 | +14.53 |
| Cl6 | -152.700 | -0.13 | +9.22 | +10.83 |
| Cl7 | -153.007 | +0.17 | +5.16 | +11.32 |
| Cl8 | -152.624 | -0.21 | +9.85 | +11.41 |
| Cl9 | -153.066 | +0.23 | +5.40 | +11.18 |
| Cl10 | -152.721 | -0.11 | +4.92 | +11.55 |
| Cl11 | -152.766 | -0.07 | +5.30 | +11.86 |
| Cl12 | -152.269 | -0.56 | +8.10 | +9.50 |
| Cl13 | -152.746 | -0.09 | +5.13 | +11.43 |
| Cl14 | -153.020 | +0.19 | +5.39 | +11.93 |
| Cl15 | -152.801 | -0.03 | +4.88 | +10.50 |
| Cl16 | -152.354 | -0.48 | +8.44 | +10.25 |
| Cl17 | -152.604 | -0.23 | +9.29 | +10.81 |
| Cl18 | -153.913 | +1.08 | +11.88 | +14.03 |
| Cl19 | -152.838 | 0.00 | +9.66 | +11.33 |
| Cl20 | -152.805 | -0.03 | +4.29 | +9.66 |
| Cl21 | -152.202 | -0.63 | +8.38 | +10.30 |
| Cl22 | -152.814 | -0.02 | +4.87 | +10.56 |
| Cl23 | -152.646 | -0.19 | +9.27 | +10.89 |
| Cl24 | -153.912 | +1.08 | +12.30 | +14.64 |
| Cl25 | -153.145 | +0.31 | +6.51 | +12.50 |
| Cl26 | -152.703 | -0.13 | +9.13 | +10.66 |
| Cl27 | -152.603 | -0.23 | +9.85 | +11.45 |
| Cl28 | -153.030 | +0.20 | +5.15 | +11.13 |
| Cl29 | -152.821 | -0.01 | +5.36 | +11.75 |
| Cl30 | -152.216 | -0.62 | +8.09 | +9.76 |
| Cl31 | -152.766 | -0.07 | +5.33 | +11.33 |
| Cl32 | -152.756 | -0.08 | +5.18 | +11.44 |
| Cl33 | -152.999 | +0.16 | +5.30 | +12.14 |
| Cl34 | -152.407 | -0.43 | +8.45 | +10.10 |
| Cl35 | -152.556 | -0.28 | +9.30 | +10.65 |
| Cl36 | -153.908 | +1.07 | +12.03 | +14.19 |

The Madelung potentials are Ewald sums over point charges at the other nuclei. A higher one binds electrons more tightly, but it leaves out the atom's own charge and the shapes of its neighbours, so it need not follow small shifts. Their energy, E = ½ Σ qV, is -5.68 eV per atom with the Bader charges and -14.03 with the nominal ones.

### Ordering F1-533 (P1)

The cell has 58 atoms, and these vectors in Å, which fix the axes x, y and z and all fractional coordinates: a₁ = (9.3030, 0.0341, -0.0067); a₂ = (-0.5028, 13.0154, -0.0395); a₃ = (-1.1828, -1.5371, 14.3887). The density is that of r²SCAN+rVV10 in VASP at 600 eV, on a 2×2×2 mesh of k-points, and is tabulated on a grid of 160×240×250 points.

```
       N       E                     dE             d eps       ncg     rms          rms(c)
DAV:   1    -0.549972445085E+03   -0.54997E+03   -0.10371E+01  6856   0.175E+01    0.771E+00
DAV:   2    -0.549641912487E+03    0.33053E+00   -0.20823E+00  7640   0.158E+01    0.596E+00
DAV:   3    -0.549247143668E+03    0.39477E+00   -0.39169E-01  7008   0.979E+00    0.347E+00
DAV:   4    -0.549244884216E+03    0.22595E-02   -0.13774E-01  7680   0.274E+00    0.677E-01
DAV:   5    -0.549244857818E+03    0.26398E-04   -0.50478E-02  7480   0.158E+00    0.523E-01
DAV:   6    -0.549241767054E+03    0.30908E-02   -0.49736E-03  7440   0.690E-01    0.341E-01
DAV:   7    -0.549241374362E+03    0.39269E-03   -0.20492E-03  7472   0.152E-01    0.162E-01
DAV:   8    -0.549241287344E+03    0.87018E-04   -0.36237E-04  6592   0.967E-02    0.691E-02
DAV:   9    -0.549241253213E+03    0.34132E-04   -0.44574E-05  3904   0.535E-02    0.180E-02
DAV:  10    -0.549241245509E+03    0.77039E-05   -0.33517E-05  3376   0.564E-02
   1 F= -.54924125E+03 E0= -.54924125E+03  d E =-.244680E-29
```

This is critic2's table, with the atoms in order of atomic number. Volumes are in bohr³, each of 0.14818 Å³. The last column has the valence electrons in each basin, and the columns cp, ncp and mult, which label the sites, aren't used. Nor are Pop and Lap, the sums of the whole density and its Laplacian, which the cusps spoil.

```
* Integrated atomic properties
# Integrable properties 1 to 4
# Id   cp   ncp   Name  Z   mult     Volume            Pop             Lap          electrons
  1    1    1      Na   11  --   6.43178757E+01  1.00564737E+01 -1.77129002E-02  6.11311435E+00
  2    2    2      Na   11  --   6.43909695E+01  1.00458766E+01  2.35438161E-02  6.11313452E+00
  3    3    3      Al   13  --   3.18932182E+01  1.05442057E+01 -5.11144610E-03  6.11359902E-01
  4    4    4      Al   13  --   3.27090984E+01  1.06100452E+01  2.74292791E-02  6.07788926E-01
  5    5    5      Al   13  --   3.26886329E+01  1.07401249E+01 -1.20553702E-02  6.09347230E-01
  6    6    6      Al   13  --   3.19184709E+01  1.04609682E+01  1.37727851E-02  6.11209790E-01
  7    7    7      Al   13  --   3.26958548E+01  1.05836733E+01 -2.32494282E-02  6.07617896E-01
  8    8    8      Al   13  --   3.27169364E+01  1.07996268E+01 -1.56437303E-01  6.09383638E-01
  9    9    9      Cl   17  --   2.33429929E+02  1.75804598E+01 -2.01967223E-01  7.80256356E+00
  10   10   10     Cl   17  --   2.59645745E+02  1.71666794E+01 -5.16362665E-02  7.50847903E+00
  11   11   11     Cl   17  --   2.44335537E+02  1.74264398E+01 -1.33544599E-02  7.79410601E+00
  12   12   12     Cl   17  --   2.26000813E+02  1.72460828E+01  1.64518167E-01  7.52375677E+00
  13   13   13     Cl   17  --   2.33292075E+02  1.78356042E+01 -1.57062937E-01  7.80970262E+00
  14   14   14     Cl   17  --   2.32835083E+02  1.92032921E+01  3.60255401E-03  7.82935899E+00
  15   15   15     Cl   17  --   2.62996978E+02  1.72644331E+01  1.61855336E-01  7.56310370E+00
  16   16   16     Cl   17  --   2.68794089E+02  1.75547712E+01 -1.20760403E-01  7.81120085E+00
  17   17   17     Cl   17  --   2.41281541E+02  1.72314005E+01 -2.72222651E-03  7.49168780E+00
  18   18   18     Cl   17  --   2.36432834E+02  1.76813014E+01 -5.62185295E-01  7.81320800E+00
  19   19   19     Cl   17  --   2.41775395E+02  1.73590034E+01  2.06380325E-01  7.49792926E+00
  20   20   20     Cl   17  --   2.41183463E+02  1.74391585E+01 -9.63673137E-02  7.51707219E+00
  21   21   21     Cl   17  --   2.94184043E+02  1.75351289E+01  2.44590003E-02  7.78792851E+00
  22   22   22     Cl   17  --   2.30640404E+02  1.71213520E+01 -4.34342667E-01  7.50986862E+00
  23   23   23     Cl   17  --   2.39304530E+02  1.74524403E+01 -2.31499344E-02  7.51499978E+00
  24   24   24     Cl   17  --   2.40824327E+02  1.78410175E+01 -1.79828973E-02  7.78298693E+00
  25   25   25     Cl   17  --   2.50125133E+02  1.74914978E+01 -9.44645294E-02  7.80837002E+00
  26   26   26     Cl   17  --   2.29670016E+02  1.75185914E+01  2.64724482E-01  7.82452167E+00
  27   27   27     Cl   17  --   2.31023060E+02  1.77634850E+01  7.13219797E-02  7.80277848E+00
  28   28   28     Cl   17  --   2.63458854E+02  1.71228693E+01 -1.23477859E-01  7.50203863E+00
  29   29   29     Cl   17  --   2.45822490E+02  1.76968046E+01 -1.04939704E-01  7.79410863E+00
  30   30   30     Cl   17  --   2.25758584E+02  1.75198686E+01 -1.36905941E-01  7.52507226E+00
  31   31   31     Cl   17  --   2.33204316E+02  1.77071679E+01 -1.47202793E-01  7.80934288E+00
  32   32   32     Cl   17  --   2.33308168E+02  1.79961537E+01 -7.08009531E-02  7.82933548E+00
  33   33   33     Cl   17  --   2.63748841E+02  1.76067735E+01 -2.17983070E-03  7.55761467E+00
  34   34   34     Cl   17  --   2.69662831E+02  1.80367832E+01 -4.45084588E-02  7.81125410E+00
  35   35   35     Cl   17  --   2.38914664E+02  1.73744066E+01  1.00767934E-01  7.48546182E+00
  36   36   36     Cl   17  --   2.37029123E+02  1.83159122E+01  7.68384588E-01  7.81346523E+00
  37   37   37     Cl   17  --   2.41897236E+02  1.73462616E+01 -5.87262614E-01  7.49261643E+00
  38   38   38     Cl   17  --   2.43949995E+02  1.75354460E+01 -1.69157748E-01  7.51254002E+00
  39   39   39     Cl   17  --   2.96032524E+02  1.78016422E+01  2.71328379E-02  7.78628719E+00
  40   40   40     Cl   17  --   2.31318097E+02  1.74361703E+01 -7.01406831E-02  7.50846420E+00
  41   41   41     Cl   17  --   2.58444286E+02  1.71561610E+01 -1.18876590E-02  7.48334946E+00
  42   42   42     Cl   17  --   2.39929618E+02  1.77037244E+01  1.21546368E-01  7.78326059E+00
  43   43   43     Cl   17  --   2.51444649E+02  1.75240073E+01 -4.46859078E-02  7.80813712E+00
  44   44   44     Cl   17  --   2.28701094E+02  1.75573816E+01  3.17682340E-01  7.82575017E+00
  45   45   45     Ti   22  --   6.98630837E+01  1.99186830E+01  3.58551924E-02  1.00725545E+01
  46   46   46     Ti   22  --   6.96436882E+01  1.95644023E+01  1.33517304E-02  1.00731397E+01
  47   47   47     Ti   22  --   6.74121038E+01  1.96981945E+01  1.00357564E-02  1.00349756E+01
  48   48   48     Ti   22  --   6.84360923E+01  1.98607276E+01  1.05179411E-01  1.00316718E+01
  49   49   49     Ti   22  --   6.96181713E+01  1.93045505E+01 -3.75058383E-01  1.00734684E+01
  50   50   50     Ti   22  --   6.59150729E+01  1.92096257E+01  1.22062414E-02  9.99170770E+00
  51   51   51     Br   35  --   2.79993468E+02  3.56117075E+01  1.28593780E-01  7.43986000E+00
  52   52   52     Br   35  --   2.66098975E+02  3.44496428E+01  6.45315663E-02  7.43708825E+00
  53   53   53     Br   35  --   2.64820706E+02  3.45906090E+01 -2.88934753E-01  7.44568018E+00
  54   54   54     Br   35  --   2.96110976E+02  3.42544182E+01  3.42408184E-03  7.41657246E+00
  55   55   55     Br   35  --   2.77429269E+02  3.52454011E+01 -9.07498782E-02  7.43993949E+00
  56   56   56     Br   35  --   2.63548952E+02  3.53809389E+01  4.93268296E-01  7.43965065E+00
  57   57   57     Br   35  --   2.62508043E+02  4.17263735E+01  1.02804872E+00  7.44786582E+00
  58   58   58     Br   35  --   2.69016371E+02  3.42032959E+01  6.68392012E-02  7.45114812E+00
------------------------------------------------------------------------------------------------
  Sum                            1.17541464E+04  1.12000924E+03 -1.06995801E-11  4.12000001E+02
```

critic2 took 38.4 s, reading the grids included, with 16 threads (AMD EPYC).

The basins hold 412.000 of the cell's 412 valence electrons, and fill 1741.78 of its 1741.78 Å³. An atom's charge is the valence count that the calculation gives it, less the electrons N in its basin. Its radius is that of a sphere of the basin's volume.

| Site | Atoms | Fractional position | Valence | N | Charge (e) | Volume (Å³) | Radius (Å) |
| --- | --- | --- | --- | --- | --- | --- | --- |
| Na1 | 1 | 0.600 0.868 0.010 | 7 | 6.113 | +0.887 | 9.53 | 1.32 |
| Na2 | 1 | 0.602 0.366 0.014 | 7 | 6.113 | +0.887 | 9.54 | 1.32 |
| Ti1 | 1 | 0.110 0.467 0.496 | 12 | 10.073 | +1.927 | 10.35 | 1.35 |
| Ti2 | 1 | 0.626 0.239 0.630 | 12 | 10.073 | +1.927 | 10.32 | 1.35 |
| Ti3 | 1 | 0.539 0.770 0.287 | 12 | 10.035 | +1.965 | 9.99 | 1.34 |
| Ti4 | 1 | 0.109 0.971 0.497 | 12 | 10.032 | +1.968 | 10.14 | 1.34 |
| Ti5 | 1 | 0.628 0.739 0.630 | 12 | 10.073 | +1.927 | 10.32 | 1.35 |
| Ti6 | 1 | 0.534 0.268 0.290 | 12 | 9.992 | +2.008 | 9.77 | 1.33 |
| Al1 | 1 | 0.932 0.800 0.102 | 3 | 0.611 | +2.389 | 4.73 | 1.04 |
| Al2 | 1 | 0.007 0.420 0.887 | 3 | 0.608 | +2.392 | 4.85 | 1.05 |
| Al3 | 1 | 0.357 0.089 0.900 | 3 | 0.609 | +2.391 | 4.84 | 1.05 |
| Al4 | 1 | 0.934 0.297 0.106 | 3 | 0.611 | +2.389 | 4.73 | 1.04 |
| Al5 | 1 | 0.006 0.922 0.883 | 3 | 0.608 | +2.392 | 4.85 | 1.05 |
| Al6 | 1 | 0.357 0.587 0.901 | 3 | 0.609 | +2.391 | 4.85 | 1.05 |
| Br1 | 1 | 0.018 0.299 0.489 | 7 | 7.440 | -0.440 | 41.49 | 2.15 |
| Br2 | 1 | 0.378 0.234 0.633 | 7 | 7.437 | -0.437 | 39.43 | 2.11 |
| Br3 | 1 | 0.730 0.169 0.759 | 7 | 7.446 | -0.446 | 39.24 | 2.11 |
| Br4 | 1 | 0.358 0.697 0.361 | 7 | 7.417 | -0.417 | 43.88 | 2.19 |
| Br5 | 1 | 0.020 0.801 0.489 | 7 | 7.440 | -0.440 | 41.11 | 2.14 |
| Br6 | 1 | 0.380 0.737 0.633 | 7 | 7.440 | -0.440 | 39.05 | 2.10 |
| Br7 | 1 | 0.730 0.671 0.759 | 7 | 7.448 | -0.448 | 38.90 | 2.10 |
| Br8 | 1 | 0.047 0.562 0.630 | 7 | 7.451 | -0.451 | 39.86 | 2.12 |
| Cl1 | 1 | 0.785 0.444 0.892 | 7 | 7.803 | -0.803 | 34.59 | 2.02 |
| Cl2 | 1 | 0.021 0.535 0.374 | 7 | 7.508 | -0.508 | 38.48 | 2.09 |
| Cl3 | 1 | 0.409 0.490 0.786 | 7 | 7.794 | -0.794 | 36.21 | 2.05 |
| Cl4 | 1 | 0.685 0.147 0.506 | 7 | 7.524 | -0.524 | 33.49 | 2.00 |
| Cl5 | 1 | 0.398 0.250 0.897 | 7 | 7.810 | -0.810 | 34.57 | 2.02 |
| Cl6 | 1 | 0.100 0.863 0.012 | 7 | 7.829 | -0.829 | 34.50 | 2.02 |
| Cl7 | 1 | 0.435 0.822 0.159 | 7 | 7.563 | -0.563 | 38.97 | 2.10 |
| Cl8 | 1 | 0.434 0.539 0.031 | 7 | 7.811 | -0.811 | 39.83 | 2.12 |
| Cl9 | 1 | 0.648 0.900 0.374 | 7 | 7.492 | -0.492 | 35.75 | 2.04 |
| Cl10 | 1 | 0.786 0.701 0.009 | 7 | 7.813 | -0.813 | 35.04 | 2.03 |
| Cl11 | 1 | 0.694 0.655 0.250 | 7 | 7.498 | -0.498 | 35.83 | 2.05 |
| Cl12 | 1 | 0.344 0.469 0.499 | 7 | 7.517 | -0.517 | 35.74 | 2.04 |
| Cl13 | 1 | 0.061 0.728 0.198 | 7 | 7.788 | -0.788 | 43.59 | 2.18 |
| Cl14 | 1 | 0.703 0.398 0.631 | 7 | 7.510 | -0.510 | 34.18 | 2.01 |
| Cl15 | 1 | 0.044 0.059 0.622 | 7 | 7.515 | -0.515 | 35.46 | 2.04 |
| Cl16 | 1 | 0.071 0.329 0.772 | 7 | 7.783 | -0.783 | 35.69 | 2.04 |
| Cl17 | 1 | 0.821 0.931 0.151 | 7 | 7.808 | -0.808 | 37.06 | 2.07 |
| Cl18 | 1 | 0.109 0.082 0.898 | 7 | 7.824 | -0.824 | 34.03 | 2.01 |
| Cl19 | 1 | 0.784 0.946 0.888 | 7 | 7.803 | -0.803 | 34.23 | 2.01 |
| Cl20 | 1 | 0.021 0.036 0.374 | 7 | 7.502 | -0.502 | 39.04 | 2.10 |
| Cl21 | 1 | 0.411 0.991 0.786 | 7 | 7.794 | -0.794 | 36.43 | 2.06 |
| Cl22 | 1 | 0.688 0.645 0.506 | 7 | 7.525 | -0.525 | 33.45 | 2.00 |
| Cl23 | 1 | 0.395 0.748 0.896 | 7 | 7.809 | -0.809 | 34.56 | 2.02 |
| Cl24 | 1 | 0.101 0.361 0.016 | 7 | 7.829 | -0.829 | 34.57 | 2.02 |
| Cl25 | 1 | 0.431 0.323 0.163 | 7 | 7.558 | -0.558 | 39.08 | 2.11 |
| Cl26 | 1 | 0.430 0.041 0.031 | 7 | 7.811 | -0.811 | 39.96 | 2.12 |
| Cl27 | 1 | 0.648 0.397 0.376 | 7 | 7.486 | -0.486 | 35.40 | 2.04 |
| Cl28 | 1 | 0.788 0.199 0.012 | 7 | 7.814 | -0.814 | 35.12 | 2.03 |
| Cl29 | 1 | 0.686 0.152 0.251 | 7 | 7.493 | -0.493 | 35.85 | 2.05 |
| Cl30 | 1 | 0.343 0.972 0.500 | 7 | 7.513 | -0.513 | 36.15 | 2.05 |
| Cl31 | 1 | 0.062 0.225 0.202 | 7 | 7.786 | -0.786 | 43.87 | 2.19 |
| Cl32 | 1 | 0.707 0.898 0.629 | 7 | 7.508 | -0.508 | 34.28 | 2.02 |
| Cl33 | 1 | 0.365 0.203 0.363 | 7 | 7.483 | -0.483 | 38.30 | 2.09 |
| Cl34 | 1 | 0.071 0.833 0.768 | 7 | 7.783 | -0.783 | 35.55 | 2.04 |
| Cl35 | 1 | 0.822 0.428 0.155 | 7 | 7.808 | -0.808 | 37.26 | 2.07 |
| Cl36 | 1 | 0.109 0.580 0.901 | 7 | 7.826 | -0.826 | 33.89 | 2.01 |

For an error bar the charges were found again in r²SCAN with lighter settings: 500 eV, a 2×1×1 mesh, a grid of 128×180×200 points and no rVV10.

```
* Integrated atomic properties
# Integrable properties 1 to 4
# Id   cp   ncp   Name  Z   mult     Volume            Pop             Lap          electrons
  1    1    1      Na   11  --   6.45873858E+01  1.01398428E+01 -7.87094897E-02  6.11305302E+00
  2    2    2      Na   11  --   6.46672237E+01  1.05213353E+01 -1.22241609E-02  6.11308949E+00
  3    3    3      Al   13  --   3.21268289E+01  1.04440901E+01 -2.23961786E-02  6.17246629E-01
  4    4    4      Al   13  --   3.30966774E+01  1.03889440E+01  2.65956618E-01  6.14382192E-01
  5    5    5      Al   13  --   3.29112840E+01  1.07213534E+01  1.79559980E-01  6.14638022E-01
  6    6    6      Al   13  --   3.21554473E+01  1.03414206E+01  2.05574134E-02  6.17138707E-01
  7    7    7      Al   13  --   3.30869480E+01  1.06174367E+01  1.57227952E-01  6.14227953E-01
  8    8    8      Al   13  --   3.29441471E+01  1.04667765E+01 -1.35817651E-01  6.14641244E-01
  9    9    9      Cl   17  --   2.33292976E+02  1.74147282E+01 -3.19623425E-01  7.80019560E+00
  10   10   10     Cl   17  --   2.59426088E+02  1.71511020E+01 -1.24691411E-02  7.50761180E+00
  11   11   11     Cl   17  --   2.44232920E+02  1.75060661E+01 -1.88545296E-01  7.79207553E+00
  12   12   12     Cl   17  --   2.25876898E+02  1.72488561E+01  1.71224361E+00  7.52263788E+00
  13   13   13     Cl   17  --   2.32848282E+02  1.80699262E+01  1.68662415E-01  7.80753487E+00
  14   14   14     Cl   17  --   2.33012976E+02  1.74023589E+01  9.14443095E-02  7.82790409E+00
  15   15   15     Cl   17  --   2.63473998E+02  1.76624623E+01 -7.70748539E-02  7.56238199E+00
  16   16   16     Cl   17  --   2.68455133E+02  1.75545527E+01 -2.17720687E-02  7.80963491E+00
  17   17   17     Cl   17  --   2.41036964E+02  1.83401942E+01 -3.10444510E-02  7.49030988E+00
  18   18   18     Cl   17  --   2.36259697E+02  1.74503609E+01 -4.98172854E-01  7.81107454E+00
  19   19   19     Cl   17  --   2.41600029E+02  1.96874959E+01 -2.83665225E-01  7.49677878E+00
  20   20   20     Cl   17  --   2.40808817E+02  1.74130461E+01  3.33172797E-01  7.51529001E+00
  21   21   21     Cl   17  --   2.94603583E+02  1.79057772E+01 -7.17550760E-02  7.78624186E+00
  22   22   22     Cl   17  --   2.30483638E+02  1.80785236E+01  9.47910642E-01  7.50955760E+00
  23   23   23     Cl   17  --   2.39233449E+02  1.69980119E+01  9.43893890E-04  7.51357344E+00
  24   24   24     Cl   17  --   2.40753102E+02  1.74349401E+01 -1.03343824E-01  7.78051014E+00
  25   25   25     Cl   17  --   2.49913756E+02  1.77773468E+01 -1.02636148E-01  7.80662203E+00
  26   26   26     Cl   17  --   2.29349235E+02  1.76717954E+01  1.52294442E-01  7.82205507E+00
  27   27   27     Cl   17  --   2.30895045E+02  1.73450873E+01 -6.79922455E-02  7.80045199E+00
  28   28   28     Cl   17  --   2.63200866E+02  1.69793029E+01 -3.35010414E-02  7.50100841E+00
  29   29   29     Cl   17  --   2.45684472E+02  1.71803987E+01  2.66170576E-02  7.79205749E+00
  30   30   30     Cl   17  --   2.25607489E+02  1.83767063E+01  6.16744755E-01  7.52369526E+00
  31   31   31     Cl   17  --   2.32777824E+02  1.73338822E+01  3.73179304E-01  7.80722528E+00
  32   32   32     Cl   17  --   2.33548885E+02  1.86826287E+01  1.09609802E-01  7.82786034E+00
  33   33   33     Cl   17  --   2.64269679E+02  1.78234519E+01  2.08010611E-01  7.55671682E+00
  34   34   34     Cl   17  --   2.69286448E+02  1.80149753E+01  6.91493535E-02  7.80971110E+00
  35   35   35     Cl   17  --   2.38714992E+02  1.74046048E+01 -1.10596032E+00  7.48380053E+00
  36   36   36     Cl   17  --   2.36841498E+02  1.79360808E+01 -3.69526252E-01  7.81129970E+00
  37   37   37     Cl   17  --   2.41661431E+02  1.70221631E+01 -1.31262447E-01  7.49115351E+00
  38   38   38     Cl   17  --   2.43583879E+02  1.96161086E+01 -4.12638190E-01  7.51072577E+00
  39   39   39     Cl   17  --   2.96439320E+02  1.74885862E+01 -7.73118631E-02  7.78466517E+00
  40   40   40     Cl   17  --   2.31150340E+02  1.69460966E+01 -4.97460876E-01  7.50812548E+00
  41   41   41     Cl   17  --   2.58791488E+02  1.68546954E+01  6.21951455E-02  7.48160803E+00
  42   42   42     Cl   17  --   2.39875524E+02  1.80215716E+01  2.83291524E-01  7.78079358E+00
  43   43   43     Cl   17  --   2.51191028E+02  1.97583804E+01  3.35137246E-01  7.80638045E+00
  44   44   44     Cl   17  --   2.28460231E+02  1.76549888E+01 -2.91607491E-01  7.82339975E+00
  45   45   45     Ti   22  --   7.00834601E+01  2.18120689E+01  1.35881141E-01  1.00761780E+01
  46   46   46     Ti   22  --   6.99386562E+01  2.61069379E+01 -3.36168823E+00  1.00770939E+01
  47   47   47     Ti   22  --   6.76800022E+01  1.93744821E+01 -2.55584218E-03  1.00396659E+01
  48   48   48     Ti   22  --   6.86662275E+01  1.94479322E+01  4.27397093E-01  1.00355076E+01
  49   49   49     Ti   22  --   6.99170102E+01  2.00285834E+01 -4.09481921E-01  1.00778254E+01
  50   50   50     Ti   22  --   6.61996909E+01  1.95211474E+01 -3.16086331E-01  9.99717715E+00
  51   51   51     Br   35  --   2.79709937E+02  3.50018153E+01  3.68822088E-02  7.44039774E+00
  52   52   52     Br   35  --   2.66215477E+02  3.38946533E+01  1.85877428E+00  7.43668777E+00
  53   53   53     Br   35  --   2.64810983E+02  3.38269218E+01  2.55927519E-01  7.44555563E+00
  54   54   54     Br   35  --   2.96399197E+02  3.39601363E+01  1.68197550E-02  7.41555361E+00
  55   55   55     Br   35  --   2.77150712E+02  3.39847873E+01  1.33389650E-01  7.44026257E+00
  56   56   56     Br   35  --   2.63671078E+02  3.38594605E+01 -9.53888757E-02  7.43870624E+00
  57   57   57     Br   35  --   2.62495047E+02  3.40140810E+01  3.67350914E-01  7.44762164E+00
  58   58   58     Br   35  --   2.68990991E+02  3.97580069E+01 -2.14619672E-01  7.45068103E+00
------------------------------------------------------------------------------------------------
  Sum                            1.17541464E+04  1.12743947E+03 -7.07808812E-12  4.12000000E+02
```

critic2 took 16.1 s, reading the grids included, with 16 threads (AMD EPYC).

Then they were found with those settings in the hybrid HSE06.

```
       N       E                     dE             d eps       ncg     rms          rms(c)
DAV:   1    -0.304226139092E+03   -0.30423E+03   -0.65416E+00  1520   0.191E+01    0.136E+01
DAV:   2    -0.303993919621E+03    0.23222E+00   -0.76100E-01  1784   0.577E+00    0.131E+01
DAV:   3    -0.304019255406E+03   -0.25336E-01   -0.26760E-01  1840   0.300E+00    0.107E+01
DAV:   4    -0.304019443039E+03   -0.18763E-03   -0.35720E-02  1464   0.934E-01    0.810E+00
DAV:   5    -0.304010459111E+03    0.89839E-02   -0.48498E-03   872   0.748E-01    0.607E+00
DAV:   6    -0.304012065438E+03   -0.16063E-02   -0.22484E-02  1208   0.380E-01    0.455E+00
DAV:   7    -0.304011421820E+03    0.64362E-03   -0.63443E-04   624   0.371E-01    0.340E+00
DAV:   8    -0.304011331357E+03    0.90463E-04   -0.10607E-03   528   0.204E-01    0.255E+00
DAV:   9    -0.304011306875E+03    0.24482E-04   -0.72770E-04   528   0.282E-01    0.191E+00
DAV:  10    -0.304011308748E+03   -0.18727E-05   -0.75082E-04   528   0.164E-01    0.142E+00
DAV:  11    -0.304011339300E+03   -0.30552E-04   -0.51756E-04   528   0.251E-01    0.106E+00
DAV:  12    -0.304011371719E+03   -0.32419E-04   -0.44294E-04   528   0.141E-01    0.791E-01
DAV:  13    -0.304011403419E+03   -0.31701E-04   -0.35144E-04   528   0.199E-01    0.585E-01
DAV:  14    -0.304011429491E+03   -0.26072E-04   -0.28022E-04   528   0.117E-01
   1 F= -.30401143E+03 E0= -.30401143E+03  d E =-.612117E-11
```

```
* Integrated atomic properties
# Integrable properties 1 to 4
# Id   cp   ncp   Name  Z   mult     Volume            Pop             Lap          electrons
  1    1    1      Na   11  --   6.49007240E+01  1.01423612E+01 -7.42698313E-02  6.11535701E+00
  2    2    2      Na   11  --   6.49766091E+01  1.05238474E+01 -4.93445463E-03  6.11540306E+00
  3    3    3      Al   13  --   3.27295838E+01  1.04644985E+01 -1.93951611E-02  6.36938759E-01
  4    4    4      Al   13  --   3.37045897E+01  1.04089263E+01  2.63564783E-01  6.33638041E-01
  5    5    5      Al   13  --   3.35245429E+01  1.07415947E+01  1.71186314E-01  6.34134040E-01
  6    6    6      Al   13  --   3.27599174E+01  1.03618237E+01  2.22329499E-02  6.36847896E-01
  7    7    7      Al   13  --   3.36952628E+01  1.06374175E+01  1.57574104E-01  6.33465623E-01
  8    8    8      Al   13  --   3.35574482E+01  1.04870107E+01 -1.49006939E-01  6.34145524E-01
  9    9    9      Cl   17  --   2.32917835E+02  1.74088965E+01 -3.02235410E-01  7.79439726E+00
  10   10   10     Cl   17  --   2.59723965E+02  1.71661456E+01 -6.40099958E-03  7.52291623E+00
  11   11   11     Cl   17  --   2.43889653E+02  1.75012494E+01 -1.99042845E-01  7.78706604E+00
  12   12   12     Cl   17  --   2.25884669E+02  1.72634882E+01  1.66500111E+00  7.53744389E+00
  13   13   13     Cl   17  --   2.32460043E+02  1.80642527E+01  1.72335890E-01  7.80191539E+00
  14   14   14     Cl   17  --   2.32759219E+02  1.73944299E+01  8.70902012E-02  7.82002816E+00
  15   15   15     Cl   17  --   2.63774192E+02  1.76746391E+01 -5.30652578E-02  7.57491374E+00
  16   16   16     Cl   17  --   2.68214574E+02  1.75493899E+01 -2.21595069E-02  7.80486593E+00
  17   17   17     Cl   17  --   2.41097464E+02  1.83550640E+01 -4.92617490E-02  7.50564596E+00
  18   18   18     Cl   17  --   2.36065858E+02  1.74450597E+01 -4.74799309E-01  7.80594970E+00
  19   19   19     Cl   17  --   2.41764119E+02  1.97018961E+01 -3.06097794E-01  7.51164867E+00
  20   20   20     Cl   17  --   2.40740999E+02  1.74276328E+01  2.45690380E-01  7.52995731E+00
  21   21   21     Cl   17  --   2.94306263E+02  1.79013855E+01 -7.43150599E-02  7.78211068E+00
  22   22   22     Cl   17  --   2.30556343E+02  1.80928709E+01  1.04168724E+00  7.52397587E+00
  23   23   23     Cl   17  --   2.39468562E+02  1.70134477E+01  1.20566760E-02  7.52915334E+00
  24   24   24     Cl   17  --   2.40397226E+02  1.74299259E+01 -9.80098111E-02  7.77559253E+00
  25   25   25     Cl   17  --   2.49541907E+02  1.77720177E+01 -1.25172460E-01  7.80138074E+00
  26   26   26     Cl   17  --   2.29136700E+02  1.76639734E+01  1.69823076E-01  7.81438394E+00
  27   27   27     Cl   17  --   2.30507849E+02  1.73392744E+01 -5.51550493E-02  7.79459774E+00
  28   28   28     Cl   17  --   2.63571296E+02  1.69949909E+01 -3.41844662E-02  7.51680554E+00
  29   29   29     Cl   17  --   2.45362537E+02  1.71755904E+01  1.95990223E-02  7.78710138E+00
  30   30   30     Cl   17  --   2.25587499E+02  1.83913243E+01  5.97602749E-01  7.53847199E+00
  31   31   31     Cl   17  --   2.32401350E+02  1.73282684E+01  3.65440879E-01  7.80171164E+00
  32   32   32     Cl   17  --   2.33318001E+02  1.86746981E+01  1.15941225E-01  7.82006077E+00
  33   33   33     Cl   17  --   2.64598101E+02  1.78366244E+01  2.04970529E-01  7.57006191E+00
  34   34   34     Cl   17  --   2.69067926E+02  1.80098377E+01  7.15589507E-02  7.80494796E+00
  35   35   35     Cl   17  --   2.38836323E+02  1.74207920E+01 -1.13385561E+00  7.49993053E+00
  36   36   36     Cl   17  --   2.36657344E+02  1.79307698E+01 -4.03713479E-01  7.80619736E+00
  37   37   37     Cl   17  --   2.41872738E+02  1.70378517E+01 -9.26323507E-02  7.50683881E+00
  38   38   38     Cl   17  --   2.43541819E+02  1.96312739E+01 -4.90881658E-01  7.52587963E+00
  39   39   39     Cl   17  --   2.96177424E+02  1.74839859E+01 -8.29793925E-02  7.78036163E+00
  40   40   40     Cl   17  --   2.31244759E+02  1.69604794E+01 -4.73613500E-01  7.52262425E+00
  41   41   41     Cl   17  --   2.58990104E+02  1.68709333E+01  6.80249427E-02  7.49775745E+00
  42   42   42     Cl   17  --   2.39521074E+02  1.80166037E+01  2.71428157E-01  7.77601051E+00
  43   43   43     Cl   17  --   2.50823782E+02  1.97529618E+01  3.12184231E-01  7.80119061E+00
  44   44   44     Cl   17  --   2.28246399E+02  1.76472407E+01 -2.86955585E-01  7.81585443E+00
  45   45   45     Ti   22  --   6.96026213E+01  2.17536231E+01  1.88302003E-01  1.00164041E+01
  46   46   46     Ti   22  --   6.94684021E+01  2.60485798E+01 -3.31483775E+00  1.00171445E+01
  47   47   47     Ti   22  --   6.71938779E+01  1.93140118E+01 -9.68598013E-03  9.97881658E+00
  48   48   48     Ti   22  --   6.81261534E+01  1.93861293E+01  5.02882483E-01  9.97430036E+00
  49   49   49     Ti   22  --   6.94438530E+01  1.99693571E+01 -4.17010623E-01  1.00177074E+01
  50   50   50     Ti   22  --   6.56391804E+01  1.94561154E+01 -3.11177976E-01  9.93427433E+00
  51   51   51     Br   35  --   2.79956508E+02  3.50161838E+01  1.19065152E-01  7.45491282E+00
  52   52   52     Br   35  --   2.66450792E+02  3.39088699E+01  1.74981960E+00  7.45084106E+00
  53   53   53     Br   35  --   2.65197447E+02  3.38408221E+01  2.21295417E-01  7.45939975E+00
  54   54   54     Br   35  --   2.96677009E+02  3.39748587E+01  2.81856844E-02  7.43062826E+00
  55   55   55     Br   35  --   2.77417931E+02  3.40000814E+01  1.54175939E-01  7.45548007E+00
  56   56   56     Br   35  --   2.63870857E+02  3.38737879E+01 -1.05018267E-01  7.45303733E+00
  57   57   57     Br   35  --   2.62884741E+02  3.40281917E+01  3.49034293E-01  7.46173255E+00
  58   58   58     Br   35  --   2.69342426E+02  3.97727934E+01 -1.77885712E-01  7.46564158E+00
------------------------------------------------------------------------------------------------
  Sum                            1.17541464E+04  1.12744015E+03  1.38910550E-11  4.12000000E+02
```

The error bar is the root of the sum of the squares of the two changes in each element's mean. It covers the settings and the choice between these two functionals, and not the choice of how to divide space.

| Element | First run (e) | Lighter settings (e) | HSE06 (e) | ± |
| --- | --- | --- | --- | --- |
| Na | +0.887 | +0.887 | +0.885 | 0.002 |
| Ti | +1.954 | +1.949 | +2.010 | 0.061 |
| Al | +2.391 | +2.385 | +2.365 | 0.020 |
| Br | -0.440 | -0.439 | -0.454 | 0.014 |
| Cl | -0.676 | -0.674 | -0.677 | 0.004 |

Hirshfeld's rule divides space otherwise. It shares the density at each point among the atoms in proportion to their free, neutral densities, and usually gives smaller charges. Here it was applied to the smooth valence density of the first run.

```
* Integrated atomic properties
# Integrable properties 1 to 4
# Id   cp   ncp   Name  Z   mult     Volume            Pop             Lap          electrons
  1    1    1      Na   11  --   1.75047607E+02  1.07684467E+01  1.62885742E+00  6.81838980E+00
  2    2    2      Na   11  --   1.76572495E+02  1.07571203E+01  1.62834204E+00  6.81768920E+00
  3    3    3      Al   13  --   2.02112104E+02  1.26300070E+01  3.22865045E+00  2.71501457E+00
  4    4    4      Al   13  --   1.81361565E+02  1.26699920E+01  3.21446263E+00  2.68362285E+00
  5    5    5      Al   13  --   1.87069247E+02  1.28158244E+01  3.21534140E+00  2.70208966E+00
  6    6    6      Al   13  --   2.02562761E+02  1.25462652E+01  3.22835879E+00  2.71431961E+00
  7    7    7      Al   13  --   1.82035605E+02  1.26431259E+01  3.22218430E+00  2.68306884E+00
  8    8    8      Al   13  --   1.86386073E+02  1.28756703E+01  3.21317581E+00  2.70238780E+00
  9    9    9      Cl   17  --   1.77365571E+02  1.69008339E+01 -1.12001056E+00  7.11853337E+00
  10   10   10     Cl   17  --   2.11514939E+02  1.67664907E+01 -6.93728575E-01  7.11387497E+00
  11   11   11     Cl   17  --   1.91769366E+02  1.67895903E+01 -9.84901914E-01  7.15185951E+00
  12   12   12     Cl   17  --   1.86430249E+02  1.68258302E+01 -7.60091999E-01  7.10917844E+00
  13   13   13     Cl   17  --   1.76344634E+02  1.71667224E+01 -1.11296721E+00  7.13672045E+00
  14   14   14     Cl   17  --   1.75103300E+02  1.83918492E+01 -1.38706192E+00  7.01345618E+00
  15   15   15     Cl   17  --   2.00746209E+02  1.67932139E+01 -8.82846211E-01  7.09787992E+00
  16   16   16     Cl   17  --   2.01756819E+02  1.68864685E+01 -1.11259664E+00  7.13922973E+00
  17   17   17     Cl   17  --   1.97859203E+02  1.68273647E+01 -7.04301369E-01  7.09349528E+00
  18   18   18     Cl   17  --   1.81740628E+02  1.70100654E+01 -1.10832920E+00  7.13832080E+00
  19   19   19     Cl   17  --   1.97330117E+02  1.69434752E+01 -7.39917110E-01  7.08828172E+00
  20   20   20     Cl   17  --   1.93793605E+02  1.70220669E+01 -7.49398505E-01  7.10564751E+00
  21   21   21     Cl   17  --   2.27098458E+02  1.69221420E+01 -9.24948475E-01  7.16937269E+00
  22   22   22     Cl   17  --   1.90616094E+02  1.67129758E+01 -7.26668510E-01  7.10717527E+00
  23   23   23     Cl   17  --   1.97374895E+02  1.70446305E+01 -7.26736049E-01  7.11284348E+00
  24   24   24     Cl   17  --   1.92708621E+02  1.72135423E+01 -9.43316461E-01  7.14969426E+00
  25   25   25     Cl   17  --   1.91048298E+02  1.68215561E+01 -1.08659180E+00  7.13454764E+00
  26   26   26     Cl   17  --   1.73683254E+02  1.67130243E+01 -1.36315355E+00  7.01457877E+00
  27   27   27     Cl   17  --   1.75584359E+02  1.70835695E+01 -1.12226407E+00  7.11843324E+00
  28   28   28     Cl   17  --   2.14449050E+02  1.67260597E+01 -6.80802314E-01  7.11091096E+00
  29   29   29     Cl   17  --   1.92321326E+02  1.70585936E+01 -9.91720861E-01  7.15054542E+00
  30   30   30     Cl   17  --   1.86368765E+02  1.70998609E+01 -7.66222503E-01  7.11069425E+00
  31   31   31     Cl   17  --   1.76482407E+02  1.70394952E+01 -1.11175556E+00  7.13755828E+00
  32   32   32     Cl   17  --   1.75487356E+02  1.71852734E+01 -1.37783012E+00  7.01403458E+00
  33   33   33     Cl   17  --   2.01743049E+02  1.71375871E+01 -8.85241183E-01  7.09449683E+00
  34   34   34     Cl   17  --   2.02060673E+02  1.73682014E+01 -1.11456031E+00  7.13900275E+00
  35   35   35     Cl   17  --   1.97064342E+02  1.69725939E+01 -7.02896764E-01  7.08955696E+00
  36   36   36     Cl   17  --   1.81847908E+02  1.76440273E+01 -1.11526230E+00  7.13797265E+00
  37   37   37     Cl   17  --   1.97061385E+02  1.69325814E+01 -7.37360213E-01  7.08488064E+00
  38   38   38     Cl   17  --   1.96343048E+02  1.71215093E+01 -7.40478884E-01  7.10433379E+00
  39   39   39     Cl   17  --   2.28429852E+02  1.71885101E+01 -9.20126736E-01  7.16763498E+00
  40   40   40     Cl   17  --   1.91261140E+02  1.70281247E+01 -7.28719822E-01  7.10612133E+00
  41   41   41     Cl   17  --   2.06650873E+02  1.67518065E+01 -7.16238929E-01  7.08492510E+00
  42   42   42     Cl   17  --   1.91116458E+02  1.70759656E+01 -9.47811797E-01  7.14970082E+00
  43   43   43     Cl   17  --   1.91932445E+02  1.68544275E+01 -1.08384013E+00  7.13470898E+00
  44   44   44     Cl   17  --   1.73136884E+02  1.67520080E+01 -1.36729652E+00  7.01602251E+00
  45   45   45     Ti   22  --   2.41585426E+02  2.15027604E+01  2.67949579E+00  1.16144066E+01
  46   46   46     Ti   22  --   2.22624126E+02  2.11473114E+01  2.69301628E+00  1.16137276E+01
  47   47   47     Ti   22  --   2.53414624E+02  2.12851842E+01  2.73393056E+00  1.15889234E+01
  48   48   48     Ti   22  --   2.45644379E+02  2.14647995E+01  2.76066999E+00  1.16028018E+01
  49   49   49     Ti   22  --   2.21429716E+02  2.08883815E+01  2.72564281E+00  1.16148703E+01
  50   50   50     Ti   22  --   2.56574256E+02  2.08166298E+01  2.82409758E+00  1.15752206E+01
  51   51   51     Br   35  --   2.40576164E+02  3.52323936E+01 -5.90734647E-01  7.07625071E+00
  52   52   52     Br   35  --   2.31043098E+02  3.40696920E+01 -5.84116097E-01  7.07296113E+00
  53   53   53     Br   35  --   2.28359290E+02  3.42101063E+01 -5.91757512E-01  7.08106772E+00
  54   54   54     Br   35  --   2.49902538E+02  3.38790050E+01 -5.83272052E-01  7.05721534E+00
  55   55   55     Br   35  --   2.38614851E+02  3.48669718E+01 -5.92394345E-01  7.07718503E+00
  56   56   56     Br   35  --   2.28529905E+02  3.50002963E+01 -5.95403201E-01  7.07475952E+00
  57   57   57     Br   35  --   2.26321097E+02  4.13441062E+01 -6.26398187E-01  7.08145816E+00
  58   58   58     Br   35  --   2.32753886E+02  3.38231109E+01 -5.94154772E-01  7.08634639E+00
------------------------------------------------------------------------------------------------
  Sum                            1.17541464E+04  1.12000924E+03  8.15178036E-10  4.12000001E+02
```

critic2 took 50.2 s, reading the grids included, with 16 threads (AMD EPYC).

| Element | Valence | Mean N | Hirshfeld charge (e) | Bader charge (e) |
| --- | --- | --- | --- | --- |
| Na | 7 | 6.818 | +0.182 | +0.887 |
| Ti | 12 | 11.602 | +0.398 | +1.954 |
| Al | 3 | 2.700 | +0.300 | +2.391 |
| Br | 7 | 7.076 | -0.076 | -0.440 |
| Cl | 7 | 7.110 | -0.110 | -0.676 |

The nominal charges are oxidation states that were assumed with the composition, and not calculated, so they need not be this structure's. Against them the mean Bader charges are Na +0.89 for +1 (89%), Ti +1.95 for +4 (49%), Al +2.39 for +3 (80%), Br -0.44 for -1 (44%) and Cl -0.68 for -1 (68%).

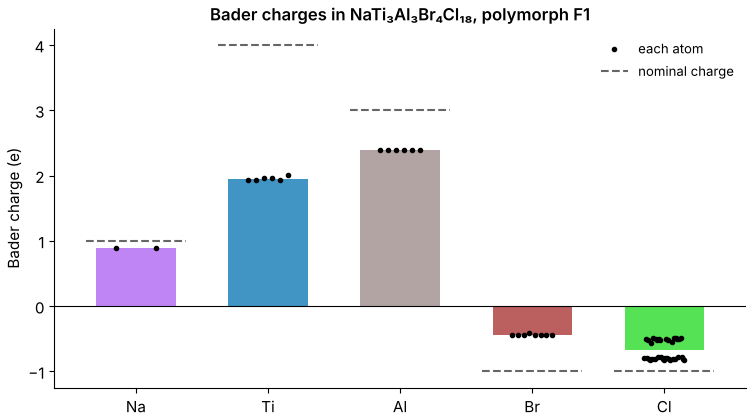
Ordering F1-533 (P1). The Bader charge of each atom (dots) and each element's mean (bars), with the assumed nominal charges (dashed).

Neighbours are pairs with no third atom in the sphere that they span, and within 1.2 times either atom's nearest distance, with each distance scaled by the two covalent radii. A contact with under a fifth of the density of the densest one between the same elements is left out, as is one whose line dips twice. Along each pair's straight line the density of all electrons was interpolated, and its least value found. That lies close to the bond critical point of an unbent bond. It is low where closed shells touch, and higher where electrons are shared. Its place divides the distance into two radii.

| Pair | Distance (Å) | In the cell | Least density (e/Å³) | First radius (Å) | Second radius (Å) |
| --- | --- | --- | --- | --- | --- |
| Ti6–Cl33 | 2.163 | 1 | 0.737 | 1.02 | 1.15 |
| Ti6–Cl27 | 2.164 | 1 | 0.736 | 1.02 | 1.15 |
| Ti3–Cl9 | 2.166 | 1 | 0.732 | 1.02 | 1.15 |
| Ti6–Cl29 | 2.167 | 1 | 0.732 | 1.02 | 1.15 |
| Ti3–Cl11 | 2.168 | 1 | 0.730 | 1.02 | 1.15 |
| Ti2–Cl14 | 2.172 | 1 | 0.721 | 1.02 | 1.15 |
| Ti4–Cl30 | 2.172 | 1 | 0.720 | 1.02 | 1.15 |
| Ti5–Cl32 | 2.172 | 1 | 0.720 | 1.02 | 1.15 |
| Ti1–Cl12 | 2.173 | 1 | 0.719 | 1.02 | 1.15 |
| Ti4–Cl20 | 2.173 | 1 | 0.721 | 1.02 | 1.15 |
| Ti1–Cl2 | 2.175 | 1 | 0.716 | 1.00 | 1.17 |
| Ti4–Cl15 | 2.179 | 1 | 0.709 | 1.00 | 1.18 |
| Ti5–Cl22 | 2.181 | 1 | 0.705 | 1.00 | 1.18 |
| Ti2–Cl4 | 2.182 | 1 | 0.704 | 1.00 | 1.18 |
| Ti6–Cl25 | 2.202 | 1 | 0.670 | 1.01 | 1.19 |
| Ti3–Cl7 | 2.204 | 1 | 0.667 | 1.01 | 1.19 |
| Ti3–Br4 | 2.307 | 1 | 0.636 | 1.06 | 1.25 |
| Ti2–Br2 | 2.313 | 1 | 0.625 | 1.06 | 1.25 |
| Ti1–Br1 | 2.314 | 1 | 0.625 | 1.06 | 1.25 |
| Ti5–Br6 | 2.314 | 1 | 0.625 | 1.06 | 1.25 |
| Ti2–Br3 | 2.316 | 1 | 0.620 | 1.07 | 1.25 |
| Ti4–Br5 | 2.316 | 1 | 0.624 | 1.07 | 1.25 |
| Ti5–Br7 | 2.317 | 1 | 0.619 | 1.07 | 1.25 |
| Ti1–Br8 | 2.323 | 1 | 0.612 | 1.05 | 1.28 |
| Al2–Cl16 | 2.075 | 1 | 0.561 | 0.79 | 1.29 |
| Al5–Cl34 | 2.075 | 1 | 0.561 | 0.79 | 1.29 |
| Al1–Cl13 | 2.084 | 1 | 0.548 | 0.79 | 1.29 |
| Al4–Cl31 | 2.084 | 1 | 0.548 | 0.79 | 1.29 |
| Al3–Cl21 | 2.086 | 1 | 0.545 | 0.79 | 1.29 |
| Al6–Cl3 | 2.086 | 1 | 0.546 | 0.79 | 1.29 |
| Al2–Cl1 | 2.107 | 1 | 0.518 | 0.80 | 1.31 |
| Al5–Cl19 | 2.107 | 1 | 0.518 | 0.80 | 1.31 |
| Al1–Cl17 | 2.122 | 1 | 0.503 | 0.81 | 1.32 |
| Al3–Cl5 | 2.123 | 1 | 0.499 | 0.81 | 1.32 |
| Al4–Cl35 | 2.123 | 1 | 0.503 | 0.81 | 1.32 |
| Al6–Cl23 | 2.123 | 1 | 0.498 | 0.81 | 1.32 |
| Al1–Cl10 | 2.124 | 1 | 0.499 | 0.81 | 1.32 |
| Al4–Cl28 | 2.125 | 1 | 0.499 | 0.81 | 1.32 |
| Al3–Cl26 | 2.131 | 1 | 0.492 | 0.81 | 1.32 |
| Al6–Cl8 | 2.131 | 1 | 0.491 | 0.81 | 1.32 |
| Al5–Cl6 | 2.231 | 1 | 0.390 | 0.83 | 1.41 |
| Al2–Cl24 | 2.233 | 1 | 0.388 | 0.83 | 1.41 |
| Al5–Cl18 | 2.242 | 1 | 0.379 | 0.83 | 1.41 |
| Al2–Cl36 | 2.243 | 1 | 0.379 | 0.83 | 1.41 |
| Al1–Cl6 | 2.302 | 1 | 0.323 | 0.85 | 1.45 |
| Al4–Cl24 | 2.302 | 1 | 0.324 | 0.85 | 1.45 |
| Al3–Cl18 | 2.303 | 1 | 0.326 | 0.85 | 1.45 |
| Al6–Cl36 | 2.306 | 1 | 0.324 | 0.85 | 1.45 |
| Na2–Cl5 | 2.741 | 1 | 0.090 | 1.12 | 1.62 |
| Na1–Cl23 | 2.746 | 1 | 0.089 | 1.13 | 1.62 |
| Na1–Cl26 | 2.791 | 1 | 0.082 | 1.14 | 1.65 |
| Na2–Cl8 | 2.792 | 1 | 0.082 | 1.14 | 1.65 |
| Na1–Cl19 | 2.800 | 1 | 0.076 | 1.15 | 1.65 |
| Na2–Cl1 | 2.804 | 1 | 0.076 | 1.15 | 1.65 |
| Na2–Cl35 | 2.804 | 1 | 0.083 | 1.15 | 1.65 |
| Na1–Cl17 | 2.817 | 1 | 0.081 | 1.15 | 1.66 |
| Na2–Cl28 | 2.825 | 1 | 0.079 | 1.16 | 1.67 |
| Na1–Cl10 | 2.827 | 1 | 0.078 | 1.16 | 1.67 |
| Na1–Cl7 | 2.856 | 1 | 0.067 | 1.17 | 1.69 |
| Na2–Cl25 | 2.881 | 1 | 0.063 | 1.18 | 1.70 |
| Na2–Al4 | 3.445 | 1 | 0.049 | 1.27 | 2.17 |
| Na1–Al1 | 3.451 | 1 | 0.048 | 1.28 | 2.17 |

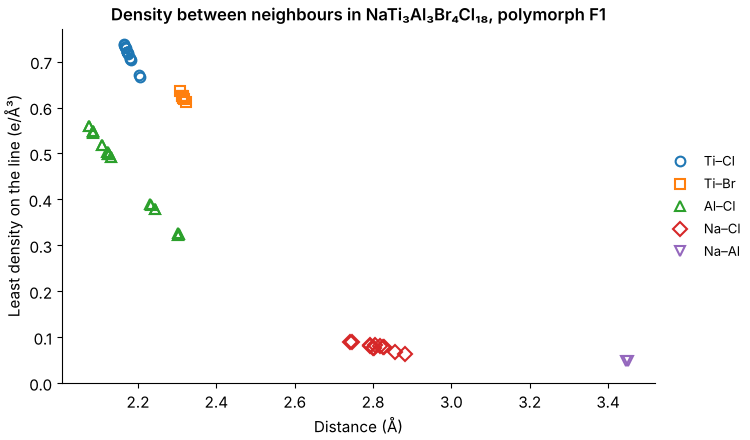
Ordering F1-533 (P1). The least electron density on the straight line between each pair of neighbours, against their distance.

This is the density in e/Å³ along the densest contact of each pair of elements, against the share of the way from the first atom to the second.

| Share | Ti–Cl, 2.16 Å | Ti–Br, 2.31 Å | Al–Cl, 2.07 Å | Na–Cl, 2.74 Å | Na–Al, 3.44 Å |
| --- | --- | --- | --- | --- | --- |
| 0.15 | 11.2 | 10.3 | 17.2 | 7.04 | 3.08 |
| 0.20 | 7.83 | 7.01 | 5.98 | 2.4 | 0.799 |
| 0.25 | 4.74 | 3.92 | 2.1 | 0.824 | 0.225 |
| 0.30 | 2.57 | 2.02 | 0.904 | 0.302 | 0.0814 |
| 0.35 | 1.42 | 1.1 | 0.592 | 0.133 | 0.0507 |
| 0.40 | 0.909 | 0.735 | 0.571 | 0.0906 | 0.0514 |
| 0.45 | 0.745 | 0.636 | 0.658 | 0.103 | 0.0621 |
| 0.50 | 0.769 | 0.676 | 0.805 | 0.152 | 0.0784 |
| 0.55 | 0.913 | 0.803 | 1 | 0.242 | 0.0987 |
| 0.60 | 1.15 | 1 | 1.26 | 0.398 | 0.123 |
| 0.65 | 1.46 | 1.27 | 1.56 | 0.652 | 0.149 |
| 0.70 | 1.82 | 1.7 | 1.88 | 1.04 | 0.176 |
| 0.75 | 2.16 | 2.8 | 2.21 | 1.54 | 0.221 |
| 0.80 | 3.15 | 7.62 | 3.57 | 2.05 | 0.448 |
| 0.85 | 10.5 | 29.7 | 12.9 | 3.63 | 2.05 |

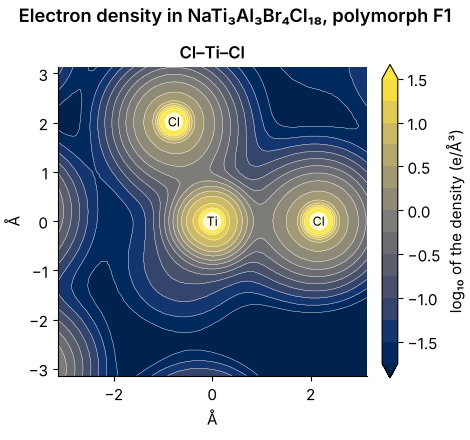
Ordering F1-533 (P1). The density of all electrons in a plane through Cl–Ti–Cl, with contours a quarter of a decade apart. Atoms within 0.35 Å of a plane are labelled.

The electron localisation function, ELF, is near 1 where electrons pair, 0.5 in a uniform gas, and near 0 between closed shells. It was found from the smooth valence orbitals on a grid of 56×80×90 points, so it is only qualitative near a nucleus, and means nothing inside the cores. These are its values along the same lines.

| Share | Ti–Cl | Ti–Br | Al–Cl | Na–Cl | Na–Al |
| --- | --- | --- | --- | --- | --- |
| 0.25 | 0.78 | 0.76 | 0.44 | 0.34 | 0.15 |
| 0.30 | 0.65 | 0.59 | 0.64 | 0.16 | 0.01 |
| 0.35 | 0.42 | 0.36 | 0.76 | 0.03 | 0.01 |
| 0.40 | 0.26 | 0.26 | 0.82 | 0.02 | 0.03 |
| 0.45 | 0.29 | 0.35 | 0.85 | 0.10 | 0.05 |
| 0.50 | 0.49 | 0.57 | 0.86 | 0.46 | 0.07 |
| 0.55 | 0.70 | 0.74 | 0.87 | 0.75 | 0.09 |
| 0.60 | 0.81 | 0.82 | 0.86 | 0.85 | 0.12 |
| 0.65 | 0.84 | 0.83 | 0.84 | 0.88 | 0.15 |
| 0.70 | 0.82 | 0.82 | 0.80 | 0.90 | 0.17 |
| 0.75 | 0.76 | 0.77 | 0.71 | 0.89 | 0.15 |

| Pair | Mean ELF where the density is least |
| --- | --- |
| Ti–Cl | 0.34 |
| Ti–Br | 0.38 |
| Al–Cl | 0.80 |
| Na–Cl | 0.02 |
| Na–Al | 0.02 |

Only the outer shell of Al counts in this ELF, which raises it beside that element even where a bond is ionic. A high value there doesn't show covalent bonding.

Its maxima above 0.6 that lie over 0.45 Å from every nucleus mark bonding pairs, lone pairs, or the closed outer shell of an anion or a cation. One this close to a heavy atom can lie inside its core. In a void with almost no density the function is unreliable. Those over 0.5 Å beyond the nearest atom's covalent radius aren't listed. This is the highest beside each site.

| Nearest site | ELF | Fractional position | Distance (Å) | Next nearest | Its distance (Å) |
| --- | --- | --- | --- | --- | --- |
| Cl18 | 0.92 | 0.089 0.112 0.944 | 0.79 | Al5 | 2.61 |
| Cl36 | 0.92 | 0.089 0.612 0.944 | 0.76 | Al2 | 2.63 |
| Cl6 | 0.92 | 0.161 0.825 0.000 | 0.78 | Al5 | 2.59 |
| Cl24 | 0.92 | 0.161 0.325 0.011 | 0.74 | Al2 | 2.65 |
| Cl5 | 0.91 | 0.393 0.262 0.844 | 0.79 | Al3 | 2.51 |
| Cl23 | 0.91 | 0.393 0.762 0.844 | 0.79 | Al6 | 2.53 |
| Cl8 | 0.91 | 0.429 0.575 0.078 | 0.79 | Al6 | 2.62 |
| Cl26 | 0.91 | 0.411 0.075 0.078 | 0.81 | Al3 | 2.61 |
| Cl35 | 0.91 | 0.875 0.475 0.178 | 0.80 | Al4 | 2.54 |
| Cl17 | 0.91 | 0.875 0.975 0.178 | 0.79 | Al1 | 2.52 |
| Cl1 | 0.90 | 0.750 0.462 0.844 | 0.80 | Al2 | 2.51 |
| Cl28 | 0.90 | 0.768 0.150 0.033 | 0.77 | Al4 | 2.50 |
| Cl19 | 0.90 | 0.750 0.962 0.844 | 0.75 | Al5 | 2.49 |
| Cl10 | 0.90 | 0.821 0.675 0.967 | 0.78 | Al1 | 2.54 |
| Cl16 | 0.90 | 0.143 0.350 0.756 | 0.78 | Al2 | 2.48 |
| Cl13 | 0.90 | 0.018 0.700 0.233 | 0.79 | Al1 | 2.51 |
| Cl31 | 0.90 | 0.089 0.262 0.244 | 0.77 | Al4 | 2.47 |
| Cl34 | 0.90 | 0.036 0.850 0.722 | 0.78 | Al5 | 2.46 |
| Cl21 | 0.90 | 0.357 0.988 0.744 | 0.75 | Al3 | 2.50 |
| Cl3 | 0.90 | 0.375 0.500 0.733 | 0.82 | Al6 | 2.59 |
| Br1 | 0.90 | 0.964 0.275 0.444 | 0.81 | Ti1 | 2.81 |
| Br5 | 0.90 | 0.964 0.775 0.444 | 0.83 | Ti4 | 2.84 |
| Br6 | 0.90 | 0.339 0.788 0.656 | 0.82 | Ti5 | 2.83 |
| Br2 | 0.90 | 0.339 0.288 0.644 | 0.80 | Ti2 | 2.78 |
| Br4 | 0.90 | 0.375 0.675 0.411 | 0.81 | Ti3 | 2.82 |
| Br7 | 0.90 | 0.679 0.638 0.789 | 0.81 | Ti5 | 2.80 |
| Br3 | 0.90 | 0.679 0.138 0.789 | 0.81 | Ti2 | 2.79 |
| Br8 | 0.90 | 0.089 0.550 0.678 | 0.80 | Ti1 | 2.76 |
| Cl25 | 0.90 | 0.357 0.350 0.167 | 0.79 | Ti6 | 2.67 |
| Cl7 | 0.90 | 0.357 0.800 0.144 | 0.77 | Ti3 | 2.63 |
| Cl29 | 0.90 | 0.732 0.125 0.289 | 0.79 | Ti6 | 2.67 |
| Cl11 | 0.90 | 0.750 0.638 0.289 | 0.79 | Ti3 | 2.66 |
| Cl30 | 0.90 | 0.393 0.962 0.544 | 0.78 | Ti4 | 2.69 |
| Cl20 | 0.90 | 0.036 0.012 0.322 | 0.80 | Ti4 | 2.69 |
| Cl9 | 0.90 | 0.732 0.912 0.378 | 0.79 | Ti3 | 2.69 |
| Cl27 | 0.90 | 0.732 0.400 0.389 | 0.79 | Ti6 | 2.68 |
| Cl12 | 0.90 | 0.393 0.462 0.544 | 0.78 | Ti1 | 2.67 |
| Cl33 | 0.90 | 0.321 0.150 0.344 | 0.79 | Ti6 | 2.68 |
| Cl4 | 0.90 | 0.768 0.138 0.500 | 0.79 | Ti2 | 2.66 |
| Cl22 | 0.90 | 0.661 0.588 0.500 | 0.78 | Ti5 | 2.62 |
| Cl2 | 0.90 | 0.946 0.562 0.367 | 0.79 | Ti1 | 2.75 |
| Cl32 | 0.90 | 0.786 0.912 0.622 | 0.76 | Ti5 | 2.66 |
| Cl15 | 0.90 | 0.964 0.062 0.633 | 0.78 | Ti4 | 2.68 |
| Cl14 | 0.90 | 0.786 0.412 0.633 | 0.78 | Ti2 | 2.66 |
| Ti4 | 0.86 | 0.125 0.950 0.467 | 0.53 | Cl30 | 2.05 |
| Ti6 | 0.86 | 0.500 0.300 0.300 | 0.54 | Cl27 | 2.01 |
| Ti3 | 0.86 | 0.518 0.738 0.267 | 0.51 | Cl11 | 2.01 |
| Ti1 | 0.86 | 0.125 0.450 0.467 | 0.50 | Cl2 | 2.04 |
| Ti5 | 0.86 | 0.607 0.750 0.600 | 0.49 | Cl22 | 2.03 |
| Ti2 | 0.86 | 0.607 0.262 0.656 | 0.50 | Cl14 | 2.03 |

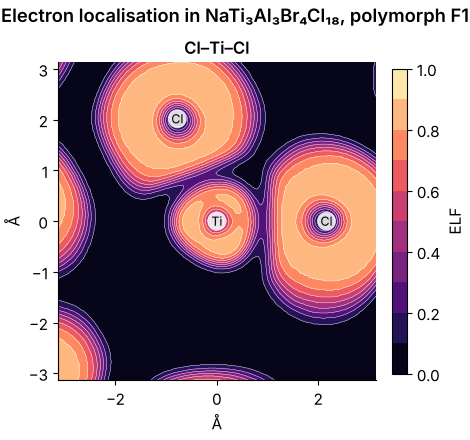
Ordering F1-533 (P1). The electron localisation function of the valence electrons in a plane through Cl–Ti–Cl. Atoms within 0.35 Å of a plane are labelled, and values inside their cores mean nothing. Any specks or ragged edges where the density is low are numerical noise.

VASP averages an electron's electrostatic energy in the smooth density over a small sphere round each nucleus. Between atoms of one element, a lower energy tends to bind the core electrons more tightly. It isn't a core level, which also feels exchange and correlation, and the true shape of the atom's own shells inside its sphere. So calculated core levels can split by more or less. These are VASP's values in eV, with the atoms in order of atomic number.

```
 average (electrostatic) potential at core
       1 -52.6779       2 -52.6876       3 -82.7234       4 -83.2156       5 -82.8131
       6 -82.7363       7 -83.2119       8 -82.8086       9-152.8090      10-152.7662
      11-152.2043      12-152.7760      13-152.6294      14-153.8933      15-153.1143
      16-152.6868      17-152.9630      18-152.5932      19-153.0094      20-152.7760
      21-152.2089      22-152.7325      23-152.7672      24-152.3732      25-152.5699
      26-153.9046      27-152.8076      28-152.7668      29-152.2194      30-152.7802
      31-152.6199      32-153.8995      33-153.1628      34-152.6918      35-153.0067
      36-152.6089      37-153.0544      38-152.7761      39-152.2210      40-152.7313
      41-153.0139      42-152.3780      43-152.5799      44-153.9040      45-109.5662
      46-109.5378      47-109.8827      48-109.6304      49-109.5402      50-109.9960
      51 -69.1757      52 -69.1315      53 -69.1585      54 -69.3817      55 -69.1848
      56 -69.1407      57 -69.1680      58 -69.1750
```

| Site | Energy at the core (eV) | Below the element's mean (eV) | Madelung potential of the Bader charges (V) | Of the nominal charges (V) |
| --- | --- | --- | --- | --- |
| Na1 | -52.678 | 0.00 | -6.78 | -8.47 |
| Na2 | -52.688 | 0.00 | -6.74 | -8.46 |
| Ti1 | -109.566 | -0.13 | -14.87 | -29.78 |
| Ti2 | -109.538 | -0.15 | -14.60 | -29.20 |
| Ti3 | -109.883 | +0.19 | -14.54 | -28.72 |
| Ti4 | -109.630 | -0.06 | -15.39 | -30.18 |
| Ti5 | -109.540 | -0.15 | -14.58 | -29.27 |
| Ti6 | -109.996 | +0.30 | -15.04 | -29.10 |
| Al1 | -82.723 | -0.19 | -18.00 | -23.06 |
| Al2 | -83.216 | +0.30 | -17.62 | -22.80 |
| Al3 | -82.813 | -0.11 | -18.48 | -23.72 |
| Al4 | -82.736 | -0.18 | -17.97 | -23.04 |
| Al5 | -83.212 | +0.29 | -17.64 | -22.78 |
| Al6 | -82.809 | -0.11 | -18.54 | -23.85 |
| Br1 | -69.176 | -0.01 | +3.84 | +9.71 |
| Br2 | -69.132 | -0.06 | +3.97 | +10.10 |
| Br3 | -69.159 | -0.03 | +4.39 | +10.02 |
| Br4 | -69.382 | +0.19 | +4.18 | +10.57 |
| Br5 | -69.185 | 0.00 | +3.86 | +9.48 |
| Br6 | -69.141 | -0.05 | +3.99 | +9.91 |
| Br7 | -69.168 | -0.02 | +4.42 | +9.91 |
| Br8 | -69.175 | -0.01 | +3.98 | +9.26 |
| Cl1 | -152.809 | -0.02 | +9.70 | +11.23 |
| Cl2 | -152.766 | -0.07 | +4.32 | +9.81 |
| Cl3 | -152.204 | -0.63 | +8.40 | +10.10 |
| Cl4 | -152.776 | -0.06 | +5.07 | +11.21 |
| Cl5 | -152.629 | -0.20 | +9.29 | +10.85 |
| Cl6 | -153.893 | +1.06 | +12.32 | +14.63 |
| Cl7 | -153.114 | +0.28 | +6.50 | +12.52 |
| Cl8 | -152.687 | -0.15 | +9.18 | +10.84 |
| Cl9 | -152.963 | +0.13 | +5.10 | +11.51 |
| Cl10 | -152.593 | -0.24 | +9.86 | +11.40 |
| Cl11 | -153.009 | +0.18 | +5.24 | +11.30 |
| Cl12 | -152.776 | -0.06 | +5.30 | +11.76 |
| Cl13 | -152.209 | -0.62 | +8.07 | +9.64 |
| Cl14 | -152.732 | -0.10 | +5.13 | +11.34 |
| Cl15 | -152.767 | -0.07 | +4.89 | +10.48 |
| Cl16 | -152.373 | -0.46 | +8.50 | +10.03 |
| Cl17 | -152.570 | -0.26 | +9.31 | +11.01 |
| Cl18 | -153.905 | +1.07 | +11.98 | +14.09 |
| Cl19 | -152.808 | -0.03 | +9.71 | +11.26 |
| Cl20 | -152.767 | -0.07 | +4.31 | +9.84 |
| Cl21 | -152.219 | -0.61 | +8.41 | +10.16 |
| Cl22 | -152.780 | -0.05 | +5.12 | +11.14 |
| Cl23 | -152.620 | -0.21 | +9.22 | +10.72 |
| Cl24 | -153.899 | +1.07 | +12.33 | +14.63 |
| Cl25 | -153.163 | +0.33 | +6.51 | +12.44 |
| Cl26 | -152.692 | -0.14 | +9.22 | +10.92 |
| Cl27 | -153.007 | +0.17 | +5.12 | +11.43 |
| Cl28 | -152.609 | -0.22 | +9.92 | +11.47 |
| Cl29 | -153.054 | +0.22 | +5.25 | +11.25 |
| Cl30 | -152.776 | -0.06 | +5.27 | +11.66 |
| Cl31 | -152.221 | -0.61 | +8.08 | +9.75 |
| Cl32 | -152.731 | -0.10 | +5.11 | +11.34 |
| Cl33 | -153.014 | +0.18 | +5.22 | +11.92 |
| Cl34 | -152.378 | -0.46 | +8.46 | +9.93 |
| Cl35 | -152.580 | -0.25 | +9.31 | +10.95 |
| Cl36 | -153.904 | +1.07 | +11.96 | +13.96 |

The Madelung potentials are Ewald sums over point charges at the other nuclei. A higher one binds electrons more tightly, but it leaves out the atom's own charge and the shapes of its neighbours, so it need not follow small shifts. Their energy, E = ½ Σ qV, is -5.67 eV per atom with the Bader charges and -14.03 with the nominal ones.

### Ordering F1-216 (P1)

The cell has 58 atoms, and these vectors in Å, which fix the axes x, y and z and all fractional coordinates: a₁ = (9.2971, 0.0373, 0.0161); a₂ = (-0.4980, 13.0000, -0.0151); a₃ = (-1.1474, -1.5073, 14.4024). The density is that of r²SCAN+rVV10 in VASP at 600 eV, on a 2×2×2 mesh of k-points, and is tabulated on a grid of 160×240×250 points.

```
       N       E                     dE             d eps       ncg     rms          rms(c)
DAV:   1    -0.550011032838E+03   -0.55001E+03   -0.10418E+01  6908   0.176E+01    0.775E+00
DAV:   2    -0.549671709272E+03    0.33932E+00   -0.21011E+00  7656   0.159E+01    0.599E+00
DAV:   3    -0.549270874383E+03    0.40083E+00   -0.39862E-01  6988   0.983E+00    0.347E+00
DAV:   4    -0.549269496850E+03    0.13775E-02   -0.13779E-01  7696   0.275E+00    0.666E-01
DAV:   5    -0.549268924865E+03    0.57198E-03   -0.46354E-02  7464   0.158E+00    0.511E-01
DAV:   6    -0.549265932057E+03    0.29928E-02   -0.48542E-03  7368   0.685E-01    0.332E-01
DAV:   7    -0.549265597418E+03    0.33464E-03   -0.19654E-03  7480   0.148E-01    0.159E-01
DAV:   8    -0.549265524935E+03    0.72482E-04   -0.31168E-04  6552   0.901E-02    0.676E-02
DAV:   9    -0.549265491605E+03    0.33331E-04   -0.53541E-05  3968   0.473E-02    0.172E-02
DAV:  10    -0.549265486875E+03    0.47298E-05   -0.26406E-05  3136   0.552E-02
   1 F= -.54926549E+03 E0= -.54926549E+03  d E =-.632960E-27
```

This is critic2's table, with the atoms in order of atomic number. Volumes are in bohr³, each of 0.14818 Å³. The last column has the valence electrons in each basin, and the columns cp, ncp and mult, which label the sites, aren't used. Nor are Pop and Lap, the sums of the whole density and its Laplacian, which the cusps spoil.

```
* Integrated atomic properties
# Integrable properties 1 to 4
# Id   cp   ncp   Name  Z   mult     Volume            Pop             Lap          electrons
  1    1    1      Na   11  --   6.44965255E+01  1.00429965E+01  7.02778601E-02  6.11286772E+00
  2    2    2      Na   11  --   6.43610692E+01  1.01380460E+01  1.63881160E-02  6.11331016E+00
  3    3    3      Al   13  --   3.18806544E+01  1.05039543E+01 -1.35240472E-02  6.10854630E-01
  4    4    4      Al   13  --   3.27252899E+01  1.06405657E+01 -1.33224810E-01  6.07697588E-01
  5    5    5      Al   13  --   3.26932434E+01  1.06464391E+01 -1.91243970E-01  6.09044064E-01
  6    6    6      Al   13  --   3.18579626E+01  1.05900683E+01 -5.42739698E-03  6.11121310E-01
  7    7    7      Al   13  --   3.27334765E+01  1.05051697E+01 -1.11540057E-03  6.07644832E-01
  8    8    8      Al   13  --   3.26728466E+01  1.05606461E+01 -1.62054097E-01  6.09028870E-01
  9    9    9      Cl   17  --   2.34003553E+02  1.73956888E+01  2.03223998E-01  7.80147613E+00
  10   10   10     Cl   17  --   2.43092861E+02  1.93176271E+01 -4.02069822E-01  7.79409633E+00
  11   11   11     Cl   17  --   2.26443011E+02  1.72474399E+01 -2.08850644E-01  7.52821607E+00
  12   12   12     Cl   17  --   2.32993759E+02  1.80239143E+01 -2.51037868E-02  7.80856462E+00
  13   13   13     Cl   17  --   2.31668803E+02  1.77832847E+01 -1.92990008E-02  7.82945713E+00
  14   14   14     Cl   17  --   2.65183143E+02  1.73713548E+01  1.76992286E-02  7.55514674E+00
  15   15   15     Cl   17  --   2.68866666E+02  1.76146632E+01 -1.59727308E-03  7.81150557E+00
  16   16   16     Cl   17  --   2.40837966E+02  1.82920599E+01  8.53807986E-02  7.48915098E+00
  17   17   17     Cl   17  --   2.41321163E+02  1.79291895E+01 -1.84572945E-01  7.81190483E+00
  18   18   18     Cl   17  --   2.42821929E+02  1.74107225E+01  1.45549716E-01  7.49415785E+00
  19   19   19     Cl   17  --   2.37996500E+02  1.73636936E+01 -1.88946942E-01  7.51544718E+00
  20   20   20     Cl   17  --   2.99430460E+02  1.79217866E+01 -4.59904581E-02  7.78850209E+00
  21   21   21     Cl   17  --   2.31409114E+02  1.76080084E+01 -1.37504942E-01  7.51195102E+00
  22   22   22     Cl   17  --   2.60448537E+02  1.72231259E+01 -5.26744210E-02  7.48474986E+00
  23   23   23     Cl   17  --   2.36289118E+02  1.73757910E+01  4.86991444E-02  7.51724873E+00
  24   24   24     Cl   17  --   2.40979990E+02  1.77843277E+01 -7.13522760E-02  7.78199981E+00
  25   25   25     Cl   17  --   2.44598940E+02  1.77043331E+01 -7.09800154E-02  7.80968888E+00
  26   26   26     Cl   17  --   2.27691839E+02  1.76215196E+01  2.21053540E-01  7.82381211E+00
  27   27   27     Cl   17  --   2.32951343E+02  1.75303537E+01 -8.66843537E-02  7.79993941E+00
  28   28   28     Cl   17  --   2.43104791E+02  1.76329311E+01 -8.65871011E-02  7.79427540E+00
  29   29   29     Cl   17  --   2.26290025E+02  1.75896363E+01 -3.30950553E-01  7.52048384E+00
  30   30   30     Cl   17  --   2.43143457E+02  1.73320431E+01 -8.89220960E-02  7.50980436E+00
  31   31   31     Cl   17  --   2.33393704E+02  1.76246212E+01 -1.47996518E-01  7.80894963E+00
  32   32   32     Cl   17  --   2.33055308E+02  1.82137740E+01 -2.94962716E-02  7.82937324E+00
  33   33   33     Cl   17  --   2.63148711E+02  1.81967616E+01  1.61667031E-01  7.56315412E+00
  34   34   34     Cl   17  --   2.68205959E+02  1.75882894E+01 -3.49732648E-02  7.81142666E+00
  35   35   35     Cl   17  --   2.38844010E+02  1.73726591E+01  1.13734082E-01  7.49232018E+00
  36   36   36     Cl   17  --   2.36386181E+02  1.76224475E+01  1.07307281E-01  7.81134661E+00
  37   37   37     Cl   17  --   2.43283468E+02  1.72431229E+01  7.55160067E-02  7.50240147E+00
  38   38   38     Cl   17  --   2.92382831E+02  1.78424067E+01  2.33746357E-01  7.78904758E+00
  39   39   39     Cl   17  --   2.31545609E+02  1.84984606E+01  2.69253806E-01  7.51114043E+00
  40   40   40     Cl   17  --   2.27561146E+02  1.81708701E+01  1.38483211E-01  7.50522265E+00
  41   41   41     Cl   17  --   2.35291805E+02  1.78729128E+01  2.42698772E-02  7.51818159E+00
  42   42   42     Cl   17  --   2.40339874E+02  1.75397822E+01  2.22818411E-03  7.78074397E+00
  43   43   43     Cl   17  --   2.50569048E+02  1.74651926E+01 -8.04049211E-02  7.81052955E+00
  44   44   44     Cl   17  --   2.31056328E+02  1.76215891E+01  1.33603482E-01  7.82373036E+00
  45   45   45     Ti   22  --   6.98518399E+01  2.04152784E+01  2.80655577E-01  1.00724480E+01
  46   46   46     Ti   22  --   6.95962630E+01  1.92598022E+01 -3.82122545E-01  1.00738939E+01
  47   47   47     Ti   22  --   6.60379153E+01  1.96005044E+01  1.08226725E-03  9.99237856E+00
  48   48   48     Ti   22  --   6.97703342E+01  1.95004258E+01 -4.30250601E-01  1.00718768E+01
  49   49   49     Ti   22  --   6.81565709E+01  1.94472116E+01 -9.38484092E-02  1.00318612E+01
  50   50   50     Ti   22  --   6.74164309E+01  1.96311054E+01  2.13263789E-02  1.00356947E+01
  51   51   51     Br   35  --   3.07543197E+02  3.46314919E+01  5.38347981E-02  7.43689063E+00
  52   52   52     Br   35  --   2.80696541E+02  3.49613649E+01  1.45636189E-01  7.44765243E+00
  53   53   53     Br   35  --   2.61068851E+02  3.52370207E+01  5.44920589E-02  7.43947167E+00
  54   54   54     Br   35  --   2.60055566E+02  3.47375435E+01  1.06903750E-01  7.43858672E+00
  55   55   55     Br   35  --   2.97106624E+02  3.50890776E+01 -5.90464761E-02  7.44217503E+00
  56   56   56     Br   35  --   2.61991206E+02  3.43525087E+01  3.22144789E-01  7.42932991E+00
  57   57   57     Br   35  --   2.72892894E+02  3.50291717E+01  3.61896587E-01  7.44855704E+00
  58   58   58     Br   35  --   2.96634427E+02  3.87188453E+01  3.50761246E-01  7.41846754E+00
------------------------------------------------------------------------------------------------
  Sum                            1.17488707E+04  1.12218562E+03 -1.85365057E-11  4.12000000E+02
```

critic2 took 43.8 s, reading the grids included, with 16 threads (AMD EPYC).

The basins hold 412.000 of the cell's 412 valence electrons, and fill 1741.00 of its 1741.00 Å³. An atom's charge is the valence count that the calculation gives it, less the electrons N in its basin. Its radius is that of a sphere of the basin's volume.

| Site | Atoms | Fractional position | Valence | N | Charge (e) | Volume (Å³) | Radius (Å) |
| --- | --- | --- | --- | --- | --- | --- | --- |
| Na1 | 1 | 0.598 0.868 0.009 | 7 | 6.113 | +0.887 | 9.56 | 1.32 |
| Na2 | 1 | 0.601 0.368 0.012 | 7 | 6.113 | +0.887 | 9.54 | 1.32 |
| Ti1 | 1 | 0.114 0.472 0.503 | 12 | 10.072 | +1.928 | 10.35 | 1.35 |
| Ti2 | 1 | 0.628 0.235 0.634 | 12 | 10.074 | +1.926 | 10.31 | 1.35 |
| Ti3 | 1 | 0.533 0.765 0.288 | 12 | 9.992 | +2.008 | 9.79 | 1.33 |
| Ti4 | 1 | 0.102 0.964 0.507 | 12 | 10.072 | +1.928 | 10.34 | 1.35 |
| Ti5 | 1 | 0.634 0.738 0.633 | 12 | 10.032 | +1.968 | 10.10 | 1.34 |
| Ti6 | 1 | 0.536 0.272 0.287 | 12 | 10.036 | +1.964 | 9.99 | 1.34 |
| Al1 | 1 | 0.930 0.801 0.102 | 3 | 0.611 | +2.389 | 4.72 | 1.04 |
| Al2 | 1 | 0.006 0.422 0.883 | 3 | 0.608 | +2.392 | 4.85 | 1.05 |
| Al3 | 1 | 0.357 0.089 0.900 | 3 | 0.609 | +2.391 | 4.84 | 1.05 |
| Al4 | 1 | 0.932 0.292 0.099 | 3 | 0.611 | +2.389 | 4.72 | 1.04 |
| Al5 | 1 | 0.007 0.922 0.882 | 3 | 0.608 | +2.392 | 4.85 | 1.05 |
| Al6 | 1 | 0.357 0.588 0.899 | 3 | 0.609 | +2.391 | 4.84 | 1.05 |
| Br1 | 1 | 0.021 0.543 0.373 | 7 | 7.437 | -0.437 | 45.57 | 2.22 |
| Br2 | 1 | 0.025 0.302 0.495 | 7 | 7.448 | -0.448 | 41.60 | 2.15 |
| Br3 | 1 | 0.380 0.232 0.637 | 7 | 7.439 | -0.439 | 38.69 | 2.10 |
| Br4 | 1 | 0.708 0.405 0.631 | 7 | 7.439 | -0.439 | 38.54 | 2.10 |
| Br5 | 1 | 0.009 0.029 0.373 | 7 | 7.442 | -0.442 | 44.03 | 2.19 |
| Br6 | 1 | 0.386 0.731 0.637 | 7 | 7.429 | -0.429 | 38.82 | 2.10 |
| Br7 | 1 | 0.351 0.967 0.507 | 7 | 7.449 | -0.449 | 40.44 | 2.13 |
| Br8 | 1 | 0.358 0.199 0.364 | 7 | 7.418 | -0.418 | 43.96 | 2.19 |
| Cl1 | 1 | 0.784 0.448 0.890 | 7 | 7.801 | -0.801 | 34.68 | 2.02 |
| Cl2 | 1 | 0.412 0.492 0.784 | 7 | 7.794 | -0.794 | 36.02 | 2.05 |
| Cl3 | 1 | 0.689 0.143 0.510 | 7 | 7.528 | -0.528 | 33.56 | 2.00 |
| Cl4 | 1 | 0.398 0.250 0.896 | 7 | 7.809 | -0.809 | 34.53 | 2.02 |
| Cl5 | 1 | 0.100 0.865 0.013 | 7 | 7.830 | -0.830 | 34.33 | 2.02 |
| Cl6 | 1 | 0.430 0.821 0.162 | 7 | 7.555 | -0.555 | 39.30 | 2.11 |
| Cl7 | 1 | 0.430 0.540 0.029 | 7 | 7.811 | -0.811 | 39.84 | 2.12 |
| Cl8 | 1 | 0.651 0.891 0.373 | 7 | 7.489 | -0.489 | 35.69 | 2.04 |
| Cl9 | 1 | 0.788 0.702 0.008 | 7 | 7.812 | -0.812 | 35.76 | 2.04 |
| Cl10 | 1 | 0.682 0.647 0.247 | 7 | 7.494 | -0.494 | 35.98 | 2.05 |
| Cl11 | 1 | 0.348 0.472 0.505 | 7 | 7.515 | -0.515 | 35.27 | 2.03 |
| Cl12 | 1 | 0.057 0.732 0.201 | 7 | 7.788 | -0.788 | 44.37 | 2.20 |
| Cl13 | 1 | 0.726 0.173 0.756 | 7 | 7.512 | -0.512 | 34.29 | 2.02 |
| Cl14 | 1 | 0.366 0.700 0.363 | 7 | 7.485 | -0.485 | 38.59 | 2.10 |
| Cl15 | 1 | 0.041 0.059 0.628 | 7 | 7.517 | -0.517 | 35.01 | 2.03 |
| Cl16 | 1 | 0.069 0.330 0.770 | 7 | 7.782 | -0.782 | 35.71 | 2.04 |
| Cl17 | 1 | 0.816 0.932 0.148 | 7 | 7.810 | -0.810 | 36.25 | 2.05 |
| Cl18 | 1 | 0.109 0.082 0.895 | 7 | 7.824 | -0.824 | 33.74 | 2.00 |
| Cl19 | 1 | 0.784 0.946 0.887 | 7 | 7.800 | -0.800 | 34.52 | 2.02 |
| Cl20 | 1 | 0.415 0.992 0.787 | 7 | 7.794 | -0.794 | 36.02 | 2.05 |
| Cl21 | 1 | 0.694 0.648 0.508 | 7 | 7.521 | -0.521 | 33.53 | 2.00 |
| Cl22 | 1 | 0.024 0.805 0.506 | 7 | 7.510 | -0.510 | 36.03 | 2.05 |
| Cl23 | 1 | 0.397 0.750 0.895 | 7 | 7.809 | -0.809 | 34.59 | 2.02 |
| Cl24 | 1 | 0.100 0.363 0.013 | 7 | 7.829 | -0.829 | 34.54 | 2.02 |
| Cl25 | 1 | 0.430 0.325 0.160 | 7 | 7.563 | -0.563 | 38.99 | 2.10 |
| Cl26 | 1 | 0.428 0.040 0.031 | 7 | 7.811 | -0.811 | 39.74 | 2.12 |
| Cl27 | 1 | 0.646 0.401 0.373 | 7 | 7.492 | -0.492 | 35.39 | 2.04 |
| Cl28 | 1 | 0.786 0.200 0.002 | 7 | 7.811 | -0.811 | 35.03 | 2.03 |
| Cl29 | 1 | 0.690 0.156 0.249 | 7 | 7.502 | -0.502 | 36.05 | 2.05 |
| Cl30 | 1 | 0.062 0.213 0.189 | 7 | 7.789 | -0.789 | 43.33 | 2.18 |
| Cl31 | 1 | 0.731 0.676 0.756 | 7 | 7.511 | -0.511 | 34.31 | 2.02 |
| Cl32 | 1 | 0.706 0.899 0.632 | 7 | 7.505 | -0.505 | 33.72 | 2.00 |
| Cl33 | 1 | 0.051 0.562 0.628 | 7 | 7.518 | -0.518 | 34.87 | 2.03 |
| Cl34 | 1 | 0.072 0.830 0.769 | 7 | 7.781 | -0.781 | 35.61 | 2.04 |
| Cl35 | 1 | 0.822 0.422 0.154 | 7 | 7.811 | -0.811 | 37.13 | 2.07 |
| Cl36 | 1 | 0.109 0.582 0.896 | 7 | 7.824 | -0.824 | 34.24 | 2.01 |

For an error bar the charges were found again in r²SCAN with lighter settings: 500 eV, a 2×1×1 mesh, a grid of 128×180×200 points and no rVV10.

```
* Integrated atomic properties
# Integrable properties 1 to 4
# Id   cp   ncp   Name  Z   mult     Volume            Pop             Lap          electrons
  1    1    1      Na   11  --   6.47725559E+01  1.00311119E+01 -1.58785283E-02  6.11283256E+00
  2    2    2      Na   11  --   6.46349486E+01  1.01681713E+01 -4.70563379E-03  6.11322090E+00
  3    3    3      Al   13  --   3.21255247E+01  1.06976386E+01 -3.22502933E-02  6.16871318E-01
  4    4    4      Al   13  --   3.30963319E+01  1.05554386E+01  8.08762379E-02  6.14008437E-01
  5    5    5      Al   13  --   3.29166234E+01  1.10304453E+01  3.97875473E-01  6.14318628E-01
  6    6    6      Al   13  --   3.20841874E+01  1.03256303E+01  1.38244427E-02  6.17035769E-01
  7    7    7      Al   13  --   3.31198261E+01  1.05561879E+01  2.08642478E-01  6.14247393E-01
  8    8    8      Al   13  --   3.29039220E+01  1.05988073E+01  2.17520348E-01  6.14363331E-01
  9    9    9      Cl   17  --   2.33927773E+02  1.75679592E+01 -4.00385906E-01  7.79958728E+00
  10   10   10     Cl   17  --   2.42948533E+02  1.75985214E+01 -1.06283281E-01  7.79203230E+00
  11   11   11     Cl   17  --   2.26255351E+02  1.81419418E+01 -1.08884130E-01  7.52684102E+00
  12   12   12     Cl   17  --   2.32586368E+02  1.92962009E+01  4.78487297E-02  7.80658988E+00
  13   13   13     Cl   17  --   2.31924277E+02  1.74103368E+01  1.21559020E-01  7.82807429E+00
  14   14   14     Cl   17  --   2.65695133E+02  1.74607828E+01 -3.16806138E-01  7.55411484E+00
  15   15   15     Cl   17  --   2.68504335E+02  1.89091893E+01 -8.26069573E-02  7.80998169E+00
  16   16   16     Cl   17  --   2.40624314E+02  1.68409819E+01  9.66531559E-02  7.48732499E+00
  17   17   17     Cl   17  --   2.41086509E+02  1.73608935E+01 -1.05276907E-01  7.80963846E+00
  18   18   18     Cl   17  --   2.42549081E+02  1.69861614E+01  2.12017753E-01  7.49262755E+00
  19   19   19     Cl   17  --   2.37686825E+02  1.74681607E+01 -2.77855974E-01  7.51393149E+00
  20   20   20     Cl   17  --   2.99776961E+02  1.77227360E+01 -2.01934645E-02  7.78666210E+00
  21   21   21     Cl   17  --   2.31321499E+02  1.78019179E+01  4.86266914E-02  7.51093238E+00
  22   22   22     Cl   17  --   2.60739935E+02  1.73333335E+01 -2.30532744E-02  7.48279321E+00
  23   23   23     Cl   17  --   2.36217483E+02  1.70904361E+01 -4.74267336E-02  7.51597813E+00
  24   24   24     Cl   17  --   2.40934388E+02  1.76372385E+01  4.80932512E-02  7.77970558E+00
  25   25   25     Cl   17  --   2.44247318E+02  1.73413154E+01  9.14006621E-02  7.80775642E+00
  26   26   26     Cl   17  --   2.27411468E+02  1.89302444E+01  2.11166811E-01  7.82149709E+00
  27   27   27     Cl   17  --   2.32905807E+02  1.74928899E+01 -2.98290295E-01  7.79792960E+00
  28   28   28     Cl   17  --   2.42980256E+02  1.73857441E+01 -5.36886461E-01  7.79234830E+00
  29   29   29     Cl   17  --   2.26159796E+02  1.72256621E+01 -1.32108168E-01  7.51922589E+00
  30   30   30     Cl   17  --   2.42825206E+02  1.83741500E+01  1.20312174E-01  7.50934919E+00
  31   31   31     Cl   17  --   2.32968519E+02  2.04784365E+01  6.66166793E-01  7.80687250E+00
  32   32   32     Cl   17  --   2.33263696E+02  1.72981718E+01  2.30039376E-01  7.82789412E+00
  33   33   33     Cl   17  --   2.63616555E+02  1.76042863E+01 -3.18986653E-01  7.56237028E+00
  34   34   34     Cl   17  --   2.67904723E+02  1.78927580E+01 -6.52479732E-02  7.80994002E+00
  35   35   35     Cl   17  --   2.38627278E+02  1.70654220E+01  2.72576912E-02  7.49083746E+00
  36   36   36     Cl   17  --   2.36218875E+02  1.73271274E+01  2.27440458E-02  7.80924797E+00
  37   37   37     Cl   17  --   2.43026364E+02  1.76274900E+01 -1.03477286E-01  7.50107700E+00
  38   38   38     Cl   17  --   2.92731220E+02  1.76971648E+01 -1.95105580E-01  7.78713537E+00
  39   39   39     Cl   17  --   2.31489089E+02  1.69980755E+01  1.01293900E-01  7.51005029E+00
  40   40   40     Cl   17  --   2.27474412E+02  1.69437553E+01  1.32845389E-01  7.50517697E+00
  41   41   41     Cl   17  --   2.35213435E+02  1.69883112E+01  1.76286543E-02  7.51691087E+00
  42   42   42     Cl   17  --   2.40296313E+02  1.75674106E+01 -3.78570473E-02  7.77861082E+00
  43   43   43     Cl   17  --   2.50378252E+02  1.84623405E+01  2.71954989E-01  7.80870725E+00
  44   44   44     Cl   17  --   2.30731781E+02  1.79355178E+01  1.59122282E-01  7.82135368E+00
  45   45   45     Ti   22  --   7.00702590E+01  1.93555575E+01  2.15244861E-01  1.00756910E+01
  46   46   46     Ti   22  --   6.98567305E+01  1.91114240E+01  6.23414124E-03  1.00779447E+01
  47   47   47     Ti   22  --   6.63223126E+01  1.89700360E+01 -1.10660761E-02  9.99791876E+00
  48   48   48     Ti   22  --   7.00444066E+01  1.94051297E+01 -8.81803773E-01  1.00758574E+01
  49   49   49     Ti   22  --   6.84370321E+01  2.00905547E+01 -7.40748213E-01  1.00360022E+01
  50   50   50     Ti   22  --   6.76837673E+01  1.94337421E+01  6.90494229E-02  1.00403655E+01
  51   51   51     Br   35  --   3.07408448E+02  3.38980135E+01  3.88561147E-02  7.43689881E+00
  52   52   52     Br   35  --   2.80352453E+02  3.47749549E+01 -1.76237224E-01  7.44790868E+00
  53   53   53     Br   35  --   2.61148040E+02  3.39123939E+01  9.16623462E-02  7.43857031E+00
  54   54   54     Br   35  --   2.60008048E+02  3.42001962E+01 -1.01234746E-01  7.43960907E+00
  55   55   55     Br   35  --   2.97003201E+02  3.41200818E+01  2.09286631E-02  7.44187901E+00
  56   56   56     Br   35  --   2.62042923E+02  3.38253796E+01  8.61911044E-02  7.42858260E+00
  57   57   57     Br   35  --   2.72638891E+02  3.56004739E+01  1.10821520E+00  7.44754499E+00
  58   58   58     Br   35  --   2.96951114E+02  3.76379600E+01 -4.11954865E-02  7.41722427E+00
------------------------------------------------------------------------------------------------
  Sum                            1.17488707E+04  1.11556239E+03  5.72344255E-12  4.12000002E+02
```

critic2 took 20.0 s, reading the grids included, with 16 threads (AMD EPYC).

Then they were found with those settings in the hybrid HSE06.

```
       N       E                     dE             d eps       ncg     rms          rms(c)
DAV:   1    -0.304255096924E+03   -0.30426E+03   -0.66195E+00  1528   0.191E+01    0.138E+01
DAV:   2    -0.304016142642E+03    0.23895E+00   -0.69333E-01  1784   0.562E+00    0.131E+01
DAV:   3    -0.304041230925E+03   -0.25088E-01   -0.27160E-01  1816   0.300E+00    0.106E+01
DAV:   4    -0.304041361011E+03   -0.13009E-03   -0.36241E-02  1472   0.959E-01    0.805E+00
DAV:   5    -0.304032470060E+03    0.88910E-02   -0.60386E-03   920   0.756E-01    0.603E+00
DAV:   6    -0.304033966716E+03   -0.14967E-02   -0.19634E-02  1128   0.356E-01    0.452E+00
DAV:   7    -0.304033262835E+03    0.70388E-03   -0.77881E-04   624   0.389E-01    0.338E+00
DAV:   8    -0.304033190354E+03    0.72481E-04   -0.14822E-03   560   0.218E-01    0.253E+00
DAV:   9    -0.304033169013E+03    0.21341E-04   -0.76439E-04   528   0.280E-01    0.189E+00
DAV:  10    -0.304033170671E+03   -0.16588E-05   -0.76760E-04   528   0.174E-01    0.141E+00
DAV:  11    -0.304033200794E+03   -0.30122E-04   -0.53947E-04   528   0.251E-01    0.105E+00
DAV:  12    -0.304033233184E+03   -0.32391E-04   -0.45782E-04   528   0.149E-01    0.784E-01
DAV:  13    -0.304033264889E+03   -0.31705E-04   -0.36385E-04   528   0.199E-01    0.580E-01
DAV:  14    -0.304033290642E+03   -0.25752E-04   -0.28652E-04   528   0.123E-01
   1 F= -.30403329E+03 E0= -.30403329E+03  d E =-.167425E-13
```

```
* Integrated atomic properties
# Integrable properties 1 to 4
# Id   cp   ncp   Name  Z   mult     Volume            Pop             Lap          electrons
  1    1    1      Na   11  --   6.50872775E+01  1.00336415E+01 -4.16770716E-03  6.11514878E+00
  2    2    2      Na   11  --   6.49449416E+01  1.01707358E+01  6.35135988E-03  6.11552086E+00
  3    3    3      Al   13  --   3.27291800E+01  1.07180777E+01 -3.36164258E-02  6.36585387E-01
  4    4    4      Al   13  --   3.37043164E+01  1.05754409E+01  8.04704021E-02  6.33234041E-01
  5    5    5      Al   13  --   3.35289255E+01  1.10507406E+01  3.77776034E-01  6.33818693E-01
  6    6    6      Al   13  --   3.26849908E+01  1.03460614E+01  1.26314789E-02  6.36749234E-01
  7    7    7      Al   13  --   3.37286823E+01  1.05762060E+01  2.07894940E-01  6.33485254E-01
  8    8    8      Al   13  --   3.35168144E+01  1.06190469E+01  2.13094045E-01  6.33840392E-01
  9    9    9      Cl   17  --   2.33539318E+02  1.75620000E+01 -3.89641359E-01  7.79350188E+00
  10   10   10     Cl   17  --   2.42605969E+02  1.75937163E+01 -1.03477252E-01  7.78695156E+00
  11   11   11     Cl   17  --   2.26223892E+02  1.81566270E+01 -1.08872057E-01  7.54148942E+00
  12   12   12     Cl   17  --   2.32216679E+02  1.92905882E+01  4.18053932E-02  7.80083228E+00
  13   13   13     Cl   17  --   2.31687173E+02  1.74023671E+01  1.25076613E-01  7.82014377E+00
  14   14   14     Cl   17  --   2.66049891E+02  1.74742105E+01 -3.10599082E-01  7.56794656E+00
  15   15   15     Cl   17  --   2.68277970E+02  1.89039810E+01 -8.48141155E-02  7.80522936E+00
  16   16   16     Cl   17  --   2.40781914E+02  1.68575031E+01  8.87358816E-02  7.50398599E+00
  17   17   17     Cl   17  --   2.40914148E+02  1.73554153E+01 -1.10051080E-01  7.80444926E+00
  18   18   18     Cl   17  --   2.42754613E+02  1.70019790E+01  2.12843133E-01  7.50854910E+00
  19   19   19     Cl   17  --   2.37558168E+02  1.74826116E+01 -3.14384058E-01  7.52852535E+00
  20   20   20     Cl   17  --   2.99517111E+02  1.77182185E+01 -2.39759441E-02  7.78265169E+00
  21   21   21     Cl   17  --   2.31560238E+02  1.78163211E+01  3.88217988E-02  7.52518907E+00
  22   22   22     Cl   17  --   2.60920840E+02  1.73495845E+01 -2.18430376E-02  7.49907849E+00
  23   23   23     Cl   17  --   2.36433016E+02  1.71052561E+01 -3.75793397E-02  7.53108526E+00
  24   24   24     Cl   17  --   2.40575893E+02  1.76321169E+01  2.76575565E-02  7.77445814E+00
  25   25   25     Cl   17  --   2.43831681E+02  1.73359013E+01  8.64309848E-02  7.80269960E+00
  26   26   26     Cl   17  --   2.27189073E+02  1.89223856E+01  2.32417400E-01  7.81353643E+00
  27   27   27     Cl   17  --   2.32536433E+02  1.74869294E+01 -2.81040589E-01  7.79179431E+00
  28   28   28     Cl   17  --   2.42642454E+02  1.73809025E+01 -5.70386066E-01  7.78712702E+00
  29   29   29     Cl   17  --   2.26176026E+02  1.72405948E+01 -1.30331239E-01  7.53426291E+00
  30   30   30     Cl   17  --   2.42931109E+02  1.83887823E+01  9.97739132E-02  7.52423354E+00
  31   31   31     Cl   17  --   2.32588891E+02  2.04727460E+01  6.36354849E-01  7.80125664E+00
  32   32   32     Cl   17  --   2.33038344E+02  1.72902286E+01  2.32232079E-01  7.81994998E+00
  33   33   33     Cl   17  --   2.63921528E+02  1.76164468E+01 -3.41435448E-01  7.57508141E+00
  34   34   34     Cl   17  --   2.67649354E+02  1.78875348E+01 -5.73777569E-02  7.80500298E+00
  35   35   35     Cl   17  --   2.38649462E+02  1.70802523E+01  3.04554014E-02  7.50624964E+00
  36   36   36     Cl   17  --   2.36055200E+02  1.73216931E+01  4.38476681E-02  7.80384891E+00
  37   37   37     Cl   17  --   2.43205411E+02  1.76418933E+01 -1.15346290E-01  7.51612004E+00
  38   38   38     Cl   17  --   2.92476044E+02  1.76927530E+01 -1.85037246E-01  7.78317015E+00
  39   39   39     Cl   17  --   2.31760851E+02  1.70128881E+01  1.22122406E-01  7.52492080E+00
  40   40   40     Cl   17  --   2.27609671E+02  1.69588345E+01  1.42930839E-01  7.52022497E+00
  41   41   41     Cl   17  --   2.35429361E+02  1.70032422E+01  2.75728756E-02  7.53213829E+00
  42   42   42     Cl   17  --   2.39963755E+02  1.75622541E+01 -4.34508325E-02  7.77336334E+00
  43   43   43     Cl   17  --   2.49963267E+02  1.84571219E+01  2.72860960E-01  7.80366831E+00
  44   44   44     Cl   17  --   2.30525988E+02  1.79276921E+01  1.68754755E-01  7.81356216E+00
  45   45   45     Ti   22  --   6.95949525E+01  1.92970645E+01  2.39704538E-01  1.00159982E+01
  46   46   46     Ti   22  --   6.93807242E+01  1.90517443E+01  5.31721671E-03  1.00177679E+01
  47   47   47     Ti   22  --   6.57513380E+01  1.89042783E+01 -9.78718946E-03  9.93488276E+00
  48   48   48     Ti   22  --   6.95688785E+01  1.93462708E+01 -9.08496211E-01  1.00160203E+01
  49   49   49     Ti   22  --   6.79211028E+01  2.00294586E+01 -7.17360407E-01  9.97483915E+00
  50   50   50     Ti   22  --   6.71980953E+01  1.93734804E+01  6.87669713E-02  9.97951989E+00
  51   51   51     Br   35  --   3.07928855E+02  3.39126446E+01  4.44130835E-02  7.45182478E+00
  52   52   52     Br   35  --   2.80592983E+02  3.47894588E+01 -1.58287365E-01  7.46275510E+00
  53   53   53     Br   35  --   2.61373240E+02  3.39270524E+01  1.12933422E-01  7.45297183E+00
  54   54   54     Br   35  --   2.60251564E+02  3.42146968E+01 -1.18892070E-01  7.45382294E+00
  55   55   55     Br   35  --   2.97439716E+02  3.41348559E+01  2.04191523E-02  7.45713849E+00
  56   56   56     Br   35  --   2.62320527E+02  3.38403436E+01  6.93207652E-02  7.44337958E+00
  57   57   57     Br   35  --   2.72685611E+02  3.56149865E+01  1.14666964E+00  7.46221883E+00
  58   58   58     Br   35  --   2.97177226E+02  3.76523142E+01 -5.62073857E-02  7.43220088E+00
------------------------------------------------------------------------------------------------
  Sum                            1.17488707E+04  1.11556217E+03 -9.31774102E-12  4.12000002E+02
```

The error bar is the root of the sum of the squares of the two changes in each element's mean. It covers the settings and the choice between these two functionals, and not the choice of how to divide space.

| Element | First run (e) | Lighter settings (e) | HSE06 (e) | ± |
| --- | --- | --- | --- | --- |
| Na | +0.887 | +0.887 | +0.885 | 0.002 |
| Ti | +1.954 | +1.949 | +2.010 | 0.061 |
| Al | +2.391 | +2.385 | +2.365 | 0.020 |
| Br | -0.438 | -0.437 | -0.452 | 0.015 |
| Cl | -0.676 | -0.674 | -0.678 | 0.004 |

Hirshfeld's rule divides space otherwise. It shares the density at each point among the atoms in proportion to their free, neutral densities, and usually gives smaller charges. Here it was applied to the smooth valence density of the first run.

```
* Integrated atomic properties
# Integrable properties 1 to 4
# Id   cp   ncp   Name  Z   mult     Volume            Pop             Lap          electrons
  1    1    1      Na   11  --   1.76617840E+02  1.07536872E+01  1.63015439E+00  6.81692261E+00
  2    2    2      Na   11  --   1.76261914E+02  1.08487820E+01  1.62803198E+00  6.81746095E+00
  3    3    3      Al   13  --   2.02054264E+02  1.25899046E+01  3.22677798E+00  2.71455079E+00
  4    4    4      Al   13  --   1.83242825E+02  1.26991647E+01  3.21909597E+00  2.68240140E+00
  5    5    5      Al   13  --   1.85891670E+02  1.27216150E+01  3.21908749E+00  2.70135915E+00
  6    6    6      Al   13  --   2.00237995E+02  1.26764593E+01  3.22850370E+00  2.71534433E+00
  7    7    7      Al   13  --   1.81881011E+02  1.25633561E+01  3.21852187E+00  2.68197462E+00
  8    8    8      Al   13  --   1.87627205E+02  1.26363361E+01  3.22677278E+00  2.70186843E+00
  9    9    9      Cl   17  --   1.77863273E+02  1.67173869E+01 -1.11094521E+00  7.11876803E+00
  10   10   10     Cl   17  --   1.90125564E+02  1.86799398E+01 -1.00027357E+00  7.15101763E+00
  11   11   11     Cl   17  --   1.86617207E+02  1.68278230E+01 -7.64848083E-01  7.11418071E+00
  12   12   12     Cl   17  --   1.76226038E+02  1.73558204E+01 -1.11294875E+00  7.13634329E+00
  13   13   13     Cl   17  --   1.74784966E+02  1.69715253E+01 -1.37686184E+00  7.01324526E+00
  14   14   14     Cl   17  --   2.03149873E+02  1.69036690E+01 -8.78785380E-01  7.09357130E+00
  15   15   15     Cl   17  --   2.01180959E+02  1.69466353E+01 -1.11282502E+00  7.13980769E+00
  16   16   16     Cl   17  --   1.97412415E+02  1.78871092E+01 -7.22928134E-01  7.09009645E+00
  17   17   17     Cl   17  --   1.84988871E+02  1.72588764E+01 -1.10332771E+00  7.13800142E+00
  18   18   18     Cl   17  --   1.96851807E+02  1.69961452E+01 -7.41717485E-01  7.08554508E+00
  19   19   19     Cl   17  --   1.92523972E+02  1.69494628E+01 -7.39876735E-01  7.10688570E+00
  20   20   20     Cl   17  --   2.30180671E+02  1.73075319E+01 -9.31500193E-01  7.16876993E+00
  21   21   21     Cl   17  --   1.90524871E+02  1.71980461E+01 -7.33834033E-01  7.10774828E+00
  22   22   22     Cl   17  --   2.08206715E+02  1.68183016E+01 -7.18649815E-01  7.08586103E+00
  23   23   23     Cl   17  --   1.95139926E+02  1.69661639E+01 -7.31334708E-01  7.11323644E+00
  24   24   24     Cl   17  --   1.92362445E+02  1.71568392E+01 -9.42465780E-01  7.14870311E+00
  25   25   25     Cl   17  --   1.87094714E+02  1.70340947E+01 -1.09187761E+00  7.13561784E+00
  26   26   26     Cl   17  --   1.72876057E+02  1.68157376E+01 -1.36334456E+00  7.01362031E+00
  27   27   27     Cl   17  --   1.77385356E+02  1.68530772E+01 -1.10704668E+00  7.11823707E+00
  28   28   28     Cl   17  --   1.90055326E+02  1.69948243E+01 -9.92945842E-01  7.15083837E+00
  29   29   29     Cl   17  --   1.86720841E+02  1.71715394E+01 -7.58280006E-01  7.10810709E+00
  30   30   30     Cl   17  --   1.98266291E+02  1.69224166E+01 -7.30420678E-01  7.10588206E+00
  31   31   31     Cl   17  --   1.76134781E+02  1.69564149E+01 -1.10831684E+00  7.13665482E+00
  32   32   32     Cl   17  --   1.75563482E+02  1.74026824E+01 -1.37758525E+00  7.01380276E+00
  33   33   33     Cl   17  --   2.01118703E+02  1.77256300E+01 -8.89317622E-01  7.09803747E+00
  34   34   34     Cl   17  --   2.01954298E+02  1.69199566E+01 -1.11063228E+00  7.13942971E+00
  35   35   35     Cl   17  --   1.96150912E+02  1.69697841E+01 -7.08625347E-01  7.09527547E+00
  36   36   36     Cl   17  --   1.81740296E+02  1.69506675E+01 -1.10188077E+00  7.13591529E+00
  37   37   37     Cl   17  --   1.97117495E+02  1.68244252E+01 -7.52449585E-01  7.08958076E+00
  38   38   38     Cl   17  --   2.26720834E+02  1.72286552E+01 -9.32399616E-01  7.16972501E+00
  39   39   39     Cl   17  --   1.90617314E+02  1.80874642E+01 -7.43026835E-01  7.10592838E+00
  40   40   40     Cl   17  --   1.88246931E+02  1.77619501E+01 -7.33858628E-01  7.10207728E+00
  41   41   41     Cl   17  --   1.94366565E+02  1.74633492E+01 -7.30970515E-01  7.11421213E+00
  42   42   42     Cl   17  --   1.91622008E+02  1.69125403E+01 -9.38713863E-01  7.14774143E+00
  43   43   43     Cl   17  --   1.90490222E+02  1.67926758E+01 -1.10207822E+00  7.13420352E+00
  44   44   44     Cl   17  --   1.74889108E+02  1.68166883E+01 -1.36137984E+00  7.01441965E+00
  45   45   45     Ti   22  --   2.40878090E+02  2.20011362E+01  2.67822999E+00  1.16160496E+01
  46   46   46     Ti   22  --   2.19490462E+02  2.08442208E+01  2.70398360E+00  1.16158155E+01
  47   47   47     Ti   22  --   2.60057920E+02  2.12066092E+01  2.81355739E+00  1.15748046E+01
  48   48   48     Ti   22  --   2.38865653E+02  2.10868142E+01  2.69556383E+00  1.16159637E+01
  49   49   49     Ti   22  --   2.21102781E+02  2.10511148E+01  2.79078838E+00  1.16027451E+01
  50   50   50     Ti   22  --   2.54464906E+02  2.12181501E+01  2.75580739E+00  1.15895824E+01
  51   51   51     Br   35  --   2.63771197E+02  3.42662967E+01 -5.37067891E-01  7.08708853E+00
  52   52   52     Br   35  --   2.40785298E+02  3.45797411E+01 -6.01662846E-01  7.08154525E+00
  53   53   53     Br   35  --   2.27216410E+02  3.48568243E+01 -5.92963404E-01  7.07502181E+00
  54   54   54     Br   35  --   2.25777229E+02  3.43599668E+01 -5.85982196E-01  7.07683917E+00
  55   55   55     Br   35  --   2.55859498E+02  3.47191416E+01 -5.59894825E-01  7.08756730E+00
  56   56   56     Br   35  --   2.28018508E+02  3.39752954E+01 -5.75848876E-01  7.06804978E+00
  57   57   57     Br   35  --   2.31333834E+02  3.46421750E+01 -6.13786141E-01  7.07732147E+00
  58   58   58     Br   35  --   2.50163059E+02  3.83429820E+01 -6.09397526E-01  7.05863612E+00
------------------------------------------------------------------------------------------------
  Sum                            1.17488707E+04  1.12218562E+03 -4.97657471E-12  4.12000000E+02
```

critic2 took 51.4 s, reading the grids included, with 16 threads (AMD EPYC).

| Element | Valence | Mean N | Hirshfeld charge (e) | Bader charge (e) |
| --- | --- | --- | --- | --- |
| Na | 7 | 6.817 | +0.183 | +0.887 |
| Ti | 12 | 11.602 | +0.398 | +1.954 |
| Al | 3 | 2.700 | +0.300 | +2.391 |
| Br | 7 | 7.076 | -0.076 | -0.438 |
| Cl | 7 | 7.109 | -0.109 | -0.676 |

The nominal charges are oxidation states that were assumed with the composition, and not calculated, so they need not be this structure's. Against them the mean Bader charges are Na +0.89 for +1 (89%), Ti +1.95 for +4 (49%), Al +2.39 for +3 (80%), Br -0.44 for -1 (44%) and Cl -0.68 for -1 (68%).

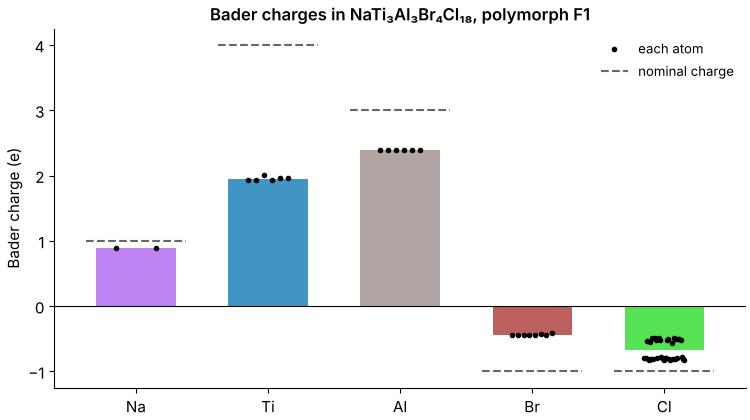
Ordering F1-216 (P1). The Bader charge of each atom (dots) and each element's mean (bars), with the assumed nominal charges (dashed).

Neighbours are pairs with no third atom in the sphere that they span, and within 1.2 times either atom's nearest distance, with each distance scaled by the two covalent radii. A contact with under a fifth of the density of the densest one between the same elements is left out, as is one whose line dips twice. Along each pair's straight line the density of all electrons was interpolated, and its least value found. That lies close to the bond critical point of an unbent bond. It is low where closed shells touch, and higher where electrons are shared. Its place divides the distance into two radii.

| Pair | Distance (Å) | In the cell | Least density (e/Å³) | First radius (Å) | Second radius (Å) |
| --- | --- | --- | --- | --- | --- |
| Ti3–Cl14 | 2.163 | 1 | 0.738 | 1.02 | 1.15 |
| Ti3–Cl8 | 2.165 | 1 | 0.735 | 1.02 | 1.15 |
| Ti6–Cl27 | 2.165 | 1 | 0.734 | 1.02 | 1.15 |
| Ti3–Cl10 | 2.167 | 1 | 0.731 | 1.02 | 1.15 |
| Ti6–Cl29 | 2.169 | 1 | 0.727 | 1.02 | 1.15 |
| Ti4–Cl22 | 2.171 | 1 | 0.723 | 1.02 | 1.15 |
| Ti1–Cl11 | 2.172 | 1 | 0.721 | 1.02 | 1.15 |
| Ti5–Cl32 | 2.172 | 1 | 0.720 | 1.02 | 1.15 |
| Ti2–Cl13 | 2.173 | 1 | 0.718 | 1.02 | 1.15 |
| Ti5–Cl31 | 2.175 | 1 | 0.716 | 1.00 | 1.17 |
| Ti4–Cl15 | 2.179 | 1 | 0.707 | 1.00 | 1.18 |
| Ti1–Cl33 | 2.180 | 1 | 0.706 | 1.00 | 1.18 |
| Ti5–Cl21 | 2.181 | 1 | 0.706 | 1.00 | 1.18 |
| Ti2–Cl3 | 2.183 | 1 | 0.702 | 1.00 | 1.18 |
| Ti3–Cl6 | 2.201 | 1 | 0.672 | 1.01 | 1.19 |
| Ti6–Cl25 | 2.203 | 1 | 0.668 | 1.01 | 1.19 |
| Ti6–Br8 | 2.305 | 1 | 0.638 | 1.06 | 1.24 |
| Ti5–Br6 | 2.312 | 1 | 0.627 | 1.06 | 1.25 |
| Ti2–Br4 | 2.314 | 1 | 0.624 | 1.06 | 1.25 |
| Ti2–Br3 | 2.314 | 1 | 0.624 | 1.06 | 1.25 |
| Ti4–Br7 | 2.315 | 1 | 0.624 | 1.06 | 1.25 |
| Ti1–Br1 | 2.318 | 1 | 0.621 | 1.07 | 1.25 |
| Ti1–Br2 | 2.318 | 1 | 0.621 | 1.07 | 1.25 |
| Ti4–Br5 | 2.320 | 1 | 0.618 | 1.07 | 1.25 |
| Al2–Cl16 | 2.075 | 1 | 0.561 | 0.79 | 1.29 |
| Al5–Cl34 | 2.075 | 1 | 0.560 | 0.79 | 1.29 |
| Al4–Cl30 | 2.085 | 1 | 0.547 | 0.79 | 1.29 |
| Al6–Cl2 | 2.085 | 1 | 0.546 | 0.79 | 1.29 |
| Al1–Cl12 | 2.086 | 1 | 0.546 | 0.79 | 1.29 |
| Al3–Cl20 | 2.087 | 1 | 0.544 | 0.79 | 1.29 |
| Al5–Cl19 | 2.106 | 1 | 0.520 | 0.80 | 1.31 |
| Al2–Cl1 | 2.107 | 1 | 0.518 | 0.80 | 1.31 |
| Al3–Cl4 | 2.123 | 1 | 0.499 | 0.81 | 1.32 |
| Al4–Cl28 | 2.123 | 1 | 0.502 | 0.81 | 1.32 |
| Al1–Cl17 | 2.124 | 1 | 0.501 | 0.81 | 1.32 |
| Al1–Cl9 | 2.124 | 1 | 0.500 | 0.81 | 1.32 |
| Al6–Cl23 | 2.124 | 1 | 0.498 | 0.81 | 1.32 |
| Al4–Cl35 | 2.125 | 1 | 0.500 | 0.81 | 1.32 |
| Al6–Cl7 | 2.131 | 1 | 0.492 | 0.81 | 1.32 |
| Al3–Cl26 | 2.132 | 1 | 0.491 | 0.81 | 1.32 |
| Al2–Cl24 | 2.232 | 1 | 0.388 | 0.83 | 1.41 |
| Al5–Cl5 | 2.236 | 1 | 0.386 | 0.83 | 1.41 |
| Al2–Cl36 | 2.243 | 1 | 0.378 | 0.83 | 1.41 |
| Al5–Cl18 | 2.243 | 1 | 0.379 | 0.83 | 1.41 |
| Al1–Cl5 | 2.297 | 1 | 0.327 | 0.85 | 1.45 |
| Al4–Cl24 | 2.300 | 1 | 0.325 | 0.85 | 1.45 |
| Al6–Cl36 | 2.301 | 1 | 0.327 | 0.85 | 1.45 |
| Al3–Cl18 | 2.303 | 1 | 0.326 | 0.85 | 1.45 |
| Na1–Cl23 | 2.726 | 1 | 0.093 | 1.12 | 1.61 |
| Na2–Cl4 | 2.745 | 1 | 0.089 | 1.13 | 1.62 |
| Na1–Cl17 | 2.785 | 1 | 0.086 | 1.14 | 1.64 |
| Na1–Cl26 | 2.791 | 1 | 0.082 | 1.14 | 1.65 |
| Na2–Cl7 | 2.792 | 1 | 0.082 | 1.14 | 1.65 |
| Na2–Cl1 | 2.795 | 1 | 0.077 | 1.15 | 1.65 |
| Na2–Cl35 | 2.811 | 1 | 0.082 | 1.15 | 1.66 |
| Na1–Cl19 | 2.814 | 1 | 0.074 | 1.15 | 1.66 |
| Na2–Cl28 | 2.822 | 1 | 0.079 | 1.16 | 1.66 |
| Na1–Cl9 | 2.835 | 1 | 0.077 | 1.16 | 1.67 |
| Na2–Cl25 | 2.868 | 1 | 0.065 | 1.18 | 1.69 |
| Na1–Cl6 | 2.914 | 1 | 0.058 | 1.19 | 1.72 |
| Na1–Al1 | 3.444 | 1 | 0.050 | 1.27 | 2.17 |
| Na2–Al4 | 3.447 | 1 | 0.049 | 1.28 | 2.17 |

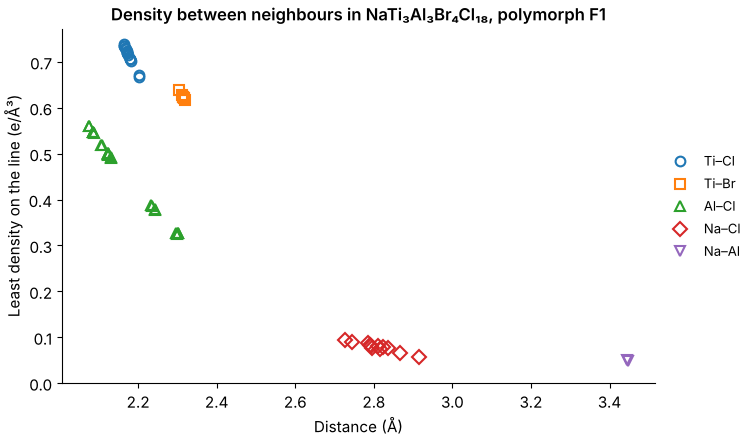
Ordering F1-216 (P1). The least electron density on the straight line between each pair of neighbours, against their distance.

This is the density in e/Å³ along the densest contact of each pair of elements, against the share of the way from the first atom to the second.

| Share | Ti–Cl, 2.16 Å | Ti–Br, 2.31 Å | Al–Cl, 2.07 Å | Na–Cl, 2.73 Å | Na–Al, 3.44 Å |
| --- | --- | --- | --- | --- | --- |
| 0.15 | 11.2 | 10.3 | 17.2 | 7.17 | 3.08 |
| 0.20 | 7.83 | 7.03 | 5.98 | 2.46 | 0.799 |
| 0.25 | 4.75 | 3.93 | 2.1 | 0.85 | 0.226 |
| 0.30 | 2.58 | 2.02 | 0.904 | 0.313 | 0.0817 |
| 0.35 | 1.42 | 1.11 | 0.592 | 0.138 | 0.0511 |
| 0.40 | 0.91 | 0.738 | 0.571 | 0.0939 | 0.0519 |
| 0.45 | 0.746 | 0.639 | 0.658 | 0.106 | 0.0628 |
| 0.50 | 0.77 | 0.678 | 0.805 | 0.156 | 0.0791 |
| 0.55 | 0.914 | 0.806 | 1 | 0.249 | 0.0995 |
| 0.60 | 1.15 | 1 | 1.26 | 0.407 | 0.123 |
| 0.65 | 1.46 | 1.28 | 1.56 | 0.665 | 0.15 |
| 0.70 | 1.82 | 1.7 | 1.88 | 1.05 | 0.177 |
| 0.75 | 2.16 | 2.81 | 2.21 | 1.56 | 0.222 |
| 0.80 | 3.15 | 7.65 | 3.57 | 2.06 | 0.449 |
| 0.85 | 10.5 | 29.8 | 12.9 | 3.71 | 2.05 |

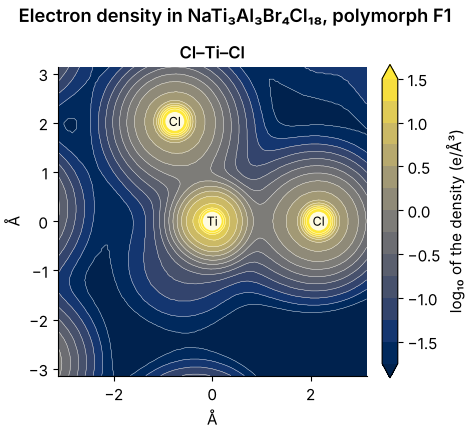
Ordering F1-216 (P1). The density of all electrons in a plane through Cl–Ti–Cl, with contours a quarter of a decade apart. Atoms within 0.35 Å of a plane are labelled.

The electron localisation function, ELF, is near 1 where electrons pair, 0.5 in a uniform gas, and near 0 between closed shells. It was found from the smooth valence orbitals on a grid of 56×80×90 points, so it is only qualitative near a nucleus, and means nothing inside the cores. These are its values along the same lines.

| Share | Ti–Cl | Ti–Br | Al–Cl | Na–Cl | Na–Al |
| --- | --- | --- | --- | --- | --- |
| 0.25 | 0.78 | 0.76 | 0.44 | 0.34 | 0.14 |
| 0.30 | 0.65 | 0.59 | 0.64 | 0.17 | 0.02 |
| 0.35 | 0.42 | 0.36 | 0.76 | 0.03 | 0.01 |
| 0.40 | 0.26 | 0.26 | 0.82 | 0.02 | 0.03 |
| 0.45 | 0.29 | 0.35 | 0.85 | 0.10 | 0.05 |
| 0.50 | 0.49 | 0.57 | 0.86 | 0.46 | 0.07 |
| 0.55 | 0.70 | 0.74 | 0.87 | 0.75 | 0.09 |
| 0.60 | 0.81 | 0.82 | 0.86 | 0.85 | 0.12 |
| 0.65 | 0.84 | 0.83 | 0.84 | 0.88 | 0.15 |
| 0.70 | 0.82 | 0.82 | 0.80 | 0.90 | 0.17 |
| 0.75 | 0.76 | 0.77 | 0.71 | 0.89 | 0.15 |

| Pair | Mean ELF where the density is least |
| --- | --- |
| Ti–Cl | 0.33 |
| Ti–Br | 0.39 |
| Al–Cl | 0.80 |
| Na–Cl | 0.02 |
| Na–Al | 0.02 |

Only the outer shell of Al counts in this ELF, which raises it beside that element even where a bond is ionic. A high value there doesn't show covalent bonding.

Its maxima above 0.6 that lie over 0.45 Å from every nucleus mark bonding pairs, lone pairs, or the closed outer shell of an anion or a cation. One this close to a heavy atom can lie inside its core. In a void with almost no density the function is unreliable. Those over 0.5 Å beyond the nearest atom's covalent radius aren't listed. This is the highest beside each site.

| Nearest site | ELF | Fractional position | Distance (Å) | Next nearest | Its distance (Å) |
| --- | --- | --- | --- | --- | --- |
| Cl24 | 0.92 | 0.161 0.325 0.000 | 0.79 | Al2 | 2.59 |
| Cl36 | 0.92 | 0.089 0.612 0.944 | 0.81 | Al2 | 2.62 |
| Cl5 | 0.92 | 0.161 0.825 0.000 | 0.80 | Al5 | 2.60 |
| Cl18 | 0.92 | 0.071 0.112 0.856 | 0.80 | Al5 | 2.60 |
| Cl23 | 0.91 | 0.393 0.762 0.844 | 0.76 | Al6 | 2.49 |
| Cl4 | 0.91 | 0.393 0.262 0.844 | 0.78 | Al3 | 2.49 |
| Cl26 | 0.91 | 0.411 0.075 0.078 | 0.80 | Al3 | 2.62 |
| Cl7 | 0.91 | 0.446 0.588 0.067 | 0.78 | Al6 | 2.52 |
| Cl17 | 0.91 | 0.857 0.988 0.156 | 0.80 | Al1 | 2.60 |
| Cl35 | 0.90 | 0.857 0.450 0.200 | 0.78 | Al4 | 2.55 |
| Cl28 | 0.90 | 0.821 0.162 0.967 | 0.77 | Al4 | 2.55 |
| Cl1 | 0.90 | 0.768 0.500 0.867 | 0.80 | Al2 | 2.47 |
| Cl19 | 0.90 | 0.768 0.000 0.878 | 0.75 | Al5 | 2.47 |
| Cl9 | 0.90 | 0.768 0.650 0.022 | 0.75 | Al1 | 2.56 |
| Cl34 | 0.90 | 0.143 0.800 0.778 | 0.78 | Al5 | 2.52 |
| Cl12 | 0.90 | 0.107 0.775 0.233 | 0.80 | Al1 | 2.48 |
| Cl16 | 0.90 | 0.143 0.350 0.756 | 0.78 | Al2 | 2.46 |
| Cl20 | 0.90 | 0.357 0.988 0.744 | 0.78 | Al3 | 2.50 |
| Cl2 | 0.90 | 0.375 0.500 0.733 | 0.81 | Al6 | 2.58 |
| Cl30 | 0.90 | 0.089 0.250 0.233 | 0.78 | Al4 | 2.47 |
| Br1 | 0.90 | 0.054 0.525 0.322 | 0.83 | Ti1 | 2.81 |
| Br2 | 0.90 | 0.946 0.288 0.467 | 0.82 | Ti1 | 2.79 |
| Br5 | 0.90 | 0.036 0.000 0.322 | 0.85 | Ti4 | 2.79 |
| Br3 | 0.90 | 0.339 0.288 0.644 | 0.82 | Ti2 | 2.81 |
| Br6 | 0.90 | 0.357 0.700 0.678 | 0.81 | Ti5 | 2.75 |
| Br8 | 0.90 | 0.339 0.138 0.356 | 0.81 | Ti6 | 2.80 |
| Br4 | 0.90 | 0.661 0.450 0.656 | 0.81 | Ti2 | 2.78 |
| Br7 | 0.90 | 0.393 0.025 0.511 | 0.83 | Ti4 | 2.79 |
| Cl6 | 0.90 | 0.357 0.850 0.167 | 0.79 | Ti3 | 2.66 |
| Cl25 | 0.90 | 0.357 0.350 0.167 | 0.77 | Ti6 | 2.62 |
| Cl29 | 0.90 | 0.661 0.100 0.233 | 0.78 | Ti6 | 2.63 |
| Cl10 | 0.90 | 0.750 0.638 0.278 | 0.77 | Ti3 | 2.65 |
| Cl14 | 0.90 | 0.321 0.650 0.344 | 0.77 | Ti3 | 2.66 |
| Cl21 | 0.90 | 0.679 0.588 0.500 | 0.79 | Ti5 | 2.68 |
| Cl27 | 0.90 | 0.607 0.450 0.389 | 0.77 | Ti6 | 2.65 |
| Cl8 | 0.90 | 0.732 0.900 0.378 | 0.76 | Ti3 | 2.68 |
| Cl33 | 0.90 | 0.071 0.550 0.678 | 0.77 | Ti1 | 2.70 |
| Cl11 | 0.90 | 0.393 0.525 0.511 | 0.79 | Ti1 | 2.65 |
| Cl32 | 0.90 | 0.714 0.938 0.678 | 0.79 | Ti5 | 2.67 |
| Cl15 | 0.90 | 0.071 0.050 0.678 | 0.78 | Ti4 | 2.66 |
| Cl22 | 0.90 | 0.036 0.762 0.467 | 0.77 | Ti4 | 2.66 |
| Cl3 | 0.90 | 0.768 0.125 0.511 | 0.78 | Ti2 | 2.63 |
| Cl31 | 0.90 | 0.804 0.650 0.756 | 0.76 | Ti5 | 2.66 |
| Cl13 | 0.90 | 0.696 0.125 0.778 | 0.78 | Ti2 | 2.70 |
| Ti3 | 0.86 | 0.500 0.738 0.267 | 0.52 | Cl14 | 2.03 |
| Ti6 | 0.86 | 0.571 0.288 0.267 | 0.50 | Cl25 | 2.06 |
| Ti5 | 0.86 | 0.625 0.700 0.633 | 0.51 | Cl31 | 2.02 |
| Ti2 | 0.86 | 0.607 0.200 0.633 | 0.49 | Cl3 | 2.08 |
| Ti4 | 0.86 | 0.125 0.000 0.511 | 0.51 | Cl15 | 2.02 |
| Ti1 | 0.86 | 0.143 0.462 0.533 | 0.52 | Cl11 | 1.98 |

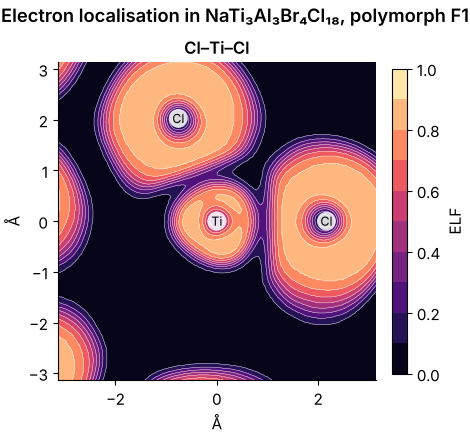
Ordering F1-216 (P1). The electron localisation function of the valence electrons in a plane through Cl–Ti–Cl. Atoms within 0.35 Å of a plane are labelled, and values inside their cores mean nothing. Any specks or ragged edges where the density is low are numerical noise.

VASP averages an electron's electrostatic energy in the smooth density over a small sphere round each nucleus. Between atoms of one element, a lower energy tends to bind the core electrons more tightly. It isn't a core level, which also feels exchange and correlation, and the true shape of the atom's own shells inside its sphere. So calculated core levels can split by more or less. These are VASP's values in eV, with the atoms in order of atomic number.

```
 average (electrostatic) potential at core
       1 -52.6753       2 -52.6684       3 -82.7320       4 -83.1937       5 -82.7975
       6 -82.7370       7 -83.1887       8 -82.7963       9-152.7813      10-152.2003
      11-152.7613      12-152.6025      13-153.8891      14-153.1636      15-152.6832
      16-153.0300      17-152.5857      18-153.0707      19-152.7540      20-152.2306
      21-152.7256      22-153.0323      23-152.7498      24-152.3595      25-152.5830
      26-153.8777      27-152.7600      28-152.2065      29-152.8072      30-152.7532
      31-152.6195      32-153.8807      33-153.1205      34-152.6765      35-152.9690
      36-152.5868      37-153.0193      38-152.2348      39-152.7753      40-152.7660
      41-152.7415      42-152.3565      43-152.5976      44-153.8836      45-109.5489
      46-109.5190      47-110.0047      48-109.5568      49-109.6302      50-109.8823
      51 -69.1531      52 -69.1600      53 -69.1201      54 -69.1319      55 -69.1732
      56 -69.1632      57 -69.1882      58 -69.3954
```

| Site | Energy at the core (eV) | Below the element's mean (eV) | Madelung potential of the Bader charges (V) | Of the nominal charges (V) |
| --- | --- | --- | --- | --- |
| Na1 | -52.675 | 0.00 | -6.77 | -8.44 |
| Na2 | -52.668 | 0.00 | -6.76 | -8.34 |
| Ti1 | -109.549 | -0.14 | -14.85 | -29.78 |
| Ti2 | -109.519 | -0.17 | -14.61 | -29.28 |
| Ti3 | -110.005 | +0.31 | -15.03 | -29.29 |
| Ti4 | -109.557 | -0.13 | -14.90 | -29.87 |
| Ti5 | -109.630 | -0.06 | -15.14 | -29.66 |
| Ti6 | -109.882 | +0.19 | -14.51 | -28.85 |
| Al1 | -82.732 | -0.18 | -17.97 | -23.11 |
| Al2 | -83.194 | +0.29 | -17.65 | -22.61 |
| Al3 | -82.797 | -0.11 | -18.53 | -23.62 |
| Al4 | -82.737 | -0.17 | -17.94 | -23.01 |
| Al5 | -83.189 | +0.28 | -17.67 | -22.60 |
| Al6 | -82.796 | -0.11 | -18.56 | -23.70 |
| Br1 | -69.153 | -0.03 | +3.33 | +8.58 |
| Br2 | -69.160 | -0.03 | +3.95 | +9.55 |
| Br3 | -69.120 | -0.07 | +4.00 | +9.97 |
| Br4 | -69.132 | -0.05 | +4.13 | +10.14 |
| Br5 | -69.173 | -0.01 | +3.37 | +8.37 |
| Br6 | -69.163 | -0.02 | +3.91 | +9.96 |
| Br7 | -69.188 | 0.00 | +4.30 | +10.28 |
| Br8 | -69.395 | +0.21 | +4.29 | +10.42 |
| Cl1 | -152.781 | -0.05 | +9.67 | +11.41 |
| Cl2 | -152.200 | -0.63 | +8.39 | +10.24 |
| Cl3 | -152.761 | -0.07 | +5.09 | +10.95 |
| Cl4 | -152.602 | -0.23 | +9.23 | +10.96 |
| Cl5 | -153.889 | +1.06 | +12.32 | +14.65 |
| Cl6 | -153.164 | +0.33 | +6.46 | +12.27 |
| Cl7 | -152.683 | -0.15 | +9.21 | +10.93 |
| Cl8 | -153.030 | +0.20 | +5.18 | +11.21 |
| Cl9 | -152.586 | -0.24 | +9.87 | +11.52 |
| Cl10 | -153.071 | +0.24 | +5.29 | +11.15 |
| Cl11 | -152.754 | -0.07 | +5.30 | +11.65 |
| Cl12 | -152.231 | -0.60 | +8.11 | +9.61 |
| Cl13 | -152.726 | -0.10 | +5.27 | +11.36 |
| Cl14 | -153.032 | +0.20 | +5.28 | +11.73 |
| Cl15 | -152.750 | -0.08 | +4.90 | +10.71 |
| Cl16 | -152.359 | -0.47 | +8.46 | +10.22 |
| Cl17 | -152.583 | -0.25 | +9.33 | +10.79 |
| Cl18 | -153.878 | +1.05 | +11.95 | +14.23 |
| Cl19 | -152.760 | -0.07 | +9.60 | +11.40 |
| Cl20 | -152.207 | -0.62 | +8.37 | +10.27 |
| Cl21 | -152.807 | -0.02 | +5.07 | +11.00 |
| Cl22 | -152.753 | -0.08 | +4.82 | +10.96 |
| Cl23 | -152.619 | -0.21 | +9.22 | +10.88 |
| Cl24 | -153.881 | +1.05 | +12.34 | +14.73 |
| Cl25 | -153.120 | +0.29 | +6.52 | +12.49 |
| Cl26 | -152.677 | -0.15 | +9.20 | +10.90 |
| Cl27 | -152.969 | +0.14 | +5.15 | +11.32 |
| Cl28 | -152.587 | -0.24 | +9.91 | +11.63 |
| Cl29 | -153.019 | +0.19 | +5.35 | +11.21 |
| Cl30 | -152.235 | -0.59 | +8.17 | +9.59 |
| Cl31 | -152.775 | -0.05 | +5.32 | +11.22 |
| Cl32 | -152.766 | -0.06 | +5.06 | +11.34 |
| Cl33 | -152.742 | -0.09 | +4.88 | +10.64 |
| Cl34 | -152.357 | -0.47 | +8.40 | +10.26 |
| Cl35 | -152.598 | -0.23 | +9.41 | +11.06 |
| Cl36 | -153.884 | +1.05 | +11.91 | +14.14 |

The Madelung potentials are Ewald sums over point charges at the other nuclei. A higher one binds electrons more tightly, but it leaves out the atom's own charge and the shapes of its neighbours, so it need not follow small shifts. Their energy, E = ½ Σ qV, is -5.67 eV per atom with the Bader charges and -14.03 with the nominal ones.

### Means over the orderings

The weights are scaled to add to one: 0.608, 0.201 and 0.191. The spread is the weighted standard deviation.

| Element | Bader charge (e) | Spread between orderings (e) | Volume (Å³) |
| --- | --- | --- | --- |
| Na | +0.887 | 0.000 | 9.57 |
| Ti | +1.955 | 0.001 | 10.14 |
| Al | +2.391 | 0.000 | 4.81 |
| Br | -0.446 | 0.006 | 41.00 |
| Cl | -0.674 | 0.001 | 36.31 |

| Pair | Distance (Å) | Least density (e/Å³) | Orderings that have it |
| --- | --- | --- | --- |
| Ti–Cl | 2.174 | 0.718 | F1-1070 (P1), F1-533 (P1) and F1-216 (P1) |
| Ti–Br | 2.319 | 0.618 | F1-1070 (P1), F1-533 (P1) and F1-216 (P1) |
| Al–Cl | 2.161 | 0.465 | F1-1070 (P1), F1-533 (P1) and F1-216 (P1) |
| Na–Cl | 2.805 | 0.079 | F1-1070 (P1), F1-533 (P1) and F1-216 (P1) |
| Na–Br | 3.023 | 0.059 | F1-1070 (P1) |
| Na–Al | 3.442 | 0.049 | F1-1070 (P1), F1-533 (P1) and F1-216 (P1) |

## Elastic constants of NaTi3Al3Br4Cl18, polymorph F1

The elastic tensor says how hard the crystal is to deform in each way, and so whether it is mechanically stable, how stiff a polycrystal or a film of it would be, and how fast sound travels in it. It is found here by straining the cell a little, relaxing the atoms and reading the stress.

This polymorph has several orderings, and the values are for one of them: F1-1070, 58 atoms in P1, standing for 47% of the weight at 300 K.

### The set-up

The calculations are in VASP, with the projector augmented-wave method, plane waves up to 600 eV and r²SCAN+rVV10. The cell has 58 atoms, and its k-mesh is 2×2×2, centred on Γ. There is no spin polarisation or spin–orbit coupling. Every distorted cell keeps that mesh and the same Fourier grids, of which the finer is 240×360×384, so that the errors of the grids cancel between cells. VASP calculates one fixed geometry at a time, which is called a point, and a quasi-Newton optimiser outside it moves the atoms between points, with a first guess at the curvatures that it corrects as it goes. The first point of a run starts from rough orbitals in PBE.

These settings move the minimum a little, so the cell was relaxed again, from where an earlier relaxation had ended, and then the atoms alone. The points' volumes were 1745.61, 1780.75, 1739.69, 1739.69, 1739.69, 1739.69, 1739.69, 1739.69, 1739.69, 1739.69, 1739.69, 1739.69 and 1739.69 Å³. The second is a deliberate change, which tests the stress against the energy. A soft crystal's stress depends strongly on where its atoms sit, so the limit on forces is 3 meV/Å, or 6 after eight points. VASP's input for the last of these points was:

```
ENCUT = 600
PREC = Normal
LASPH = True
GGA_COMPAT = False
LMAXMIX = 6
LREAL = False
ISIF = 2
ALGO = Normal
EDIFF = 2.9e-06
NELM = 100
NELMIN = 14
NBANDS = 259
ISMEAR = 0
SIGMA = 0.03
NGXF = 240
NGYF = 360
NGZF = 384
NGX = 60
NGY = 90
NGZ = 90
AMIX = 0.4
AMIX_MAG = 0.6
BMIX_MAG = 0.3
AMIN = 0.1
METAGGA = R2SCAN
LUSE_VDW = True
IVDW_NL = 2
BPARAM = 11.95
CPARAM = 0.0093
```

At the first point the electrons settled in these cycles, whose columns are the step, the energy in eV, its change, the change of the band energy, the number of evaluations, and the residuals of the orbitals and of the density:

```
DAV:   1    -0.549947716801E+03   -0.54995E+03   -0.10428E+01  6964   0.176E+01    0.776E+00
DAV:   2    -0.549606732729E+03    0.34098E+00   -0.21088E+00  7672   0.158E+01    0.597E+00
DAV:   3    -0.549211409751E+03    0.39532E+00   -0.40059E-01  7196   0.980E+00    0.346E+00
DAV:   4    -0.549208760474E+03    0.26493E-02   -0.14031E-01  7664   0.273E+00    0.681E-01
DAV:   5    -0.549208632853E+03    0.12762E-03   -0.49394E-02  7552   0.153E+00    0.518E-01
DAV:   6    -0.549205534374E+03    0.30985E-02   -0.49219E-03  7328   0.686E-01    0.335E-01
DAV:   7    -0.549205184052E+03    0.35032E-03   -0.22235E-03  7480   0.145E-01    0.157E-01
DAV:   8    -0.549205111219E+03    0.72833E-04   -0.32672E-04  7744   0.952E-02    0.666E-02
DAV:   9    -0.549205085127E+03    0.26092E-04   -0.96345E-05  7312   0.541E-02    0.251E-02
DAV:  10    -0.549205074428E+03    0.10699E-04   -0.84100E-06  3992   0.288E-02    0.185E-02
DAV:  11    -0.549205067373E+03    0.70548E-05   -0.24482E-05  5160   0.236E-02    0.987E-03
DAV:  12    -0.549205060963E+03    0.64099E-05   -0.15225E-05  4168   0.190E-02    0.436E-03
DAV:  13    -0.549205060934E+03    0.28635E-07   -0.83808E-06  3136   0.185E-02
```

For each point the next listing has VASP's last cycle, its energy in eV and its stress, and then the largest force. The stress is in kbar, in the order xx, yy, zz, xy, yz, zx, and is positive in compression. Below, stresses are multiplied by −0.1, to be in GPa and positive in tension, and are put in the order xx, yy, zz, yz, xz, xy.

```
point 1
DAV:  13    -0.549205060934E+03    0.28635E-07   -0.83808E-06  3136   0.185E-02
   1 F= -.54920506E+03 E0= -.54920506E+03  d E =-.394586E-14
  in kB      -1.19350    -1.31981    -1.13465     0.00085     0.01246    -0.00502
  largest force 23.2 meV/Å
point 2
DAV:  10    -0.549183808317E+03    0.26011E-05   -0.16921E-05  4512   0.270E-02
   1 F= -.54918381E+03 E0= -.54918381E+03  d E =-.504436E-40
  in kB      -2.72292    -2.86397    -2.65705    -0.02571     0.04290    -0.00745
  largest force 25.1 meV/Å
point 3
DAV:  12    -0.549206617506E+03    0.50449E-06   -0.10670E-05  3504   0.147E-02
   1 F= -.54920662E+03 E0= -.54920662E+03  d E =-.106268E-39
  in kB      -1.09984    -1.10384    -1.09228     0.00204    -0.01137     0.00958
  largest force 7.1 meV/Å
point 4
DAV:   5    -0.549206619614E+03   -0.36887E-06   -0.10092E-06  2608   0.804E-03
   1 F= -.54920662E+03 E0= -.54920662E+03  d E =-.222178E-39
  in kB      -1.08472    -1.08846    -1.07541     0.00119    -0.00937     0.00956
  largest force 6.8 meV/Å
point 5
DAV:   8    -0.549206751496E+03    0.15806E-05   -0.59873E-06  3192   0.158E-02
   1 F= -.54920675E+03 E0= -.54920675E+03  d E =-.106024E-38
  in kB      -1.13246    -1.09347    -1.06589     0.00244    -0.01615     0.02889
  largest force 8.4 meV/Å
point 6
DAV:   7    -0.549206783324E+03   -0.26162E-05   -0.13045E-05  4648   0.278E-02
   1 F= -.54920678E+03 E0= -.54920678E+03  d E =-.391737E-38
  in kB      -1.18380    -1.13321    -1.07513    -0.00641    -0.03178     0.04763
  largest force 4.2 meV/Å
point 7
DAV:   7    -0.549206786631E+03   -0.20654E-05   -0.14009E-05  3800   0.220E-02
   1 F= -.54920679E+03 E0= -.54920679E+03  d E =-.521655E-38
  in kB      -1.16916    -1.11057    -1.05142    -0.00642    -0.03468     0.04774
  largest force 3.4 meV/Å
point 8
DAV:  14    -0.549206823739E+03    0.92768E-08   -0.54161E-07  2272   0.729E-03
   1 F= -.54920682E+03 E0= -.54920682E+03  d E =-.888719E-38
  in kB      -1.14856    -1.09825    -1.05355    -0.00198    -0.02824     0.03868
  largest force 5.0 meV/Å
point 9
DAV:  14    -0.549206810809E+03   -0.90931E-07   -0.32647E-07  2248   0.592E-03
   1 F= -.54920681E+03 E0= -.54920681E+03  d E =-.296040E-37
  in kB      -1.17271    -1.11078    -1.06206    -0.00263    -0.03164     0.04376
  largest force 4.4 meV/Å
point 10
DAV:  14    -0.549206820107E+03   -0.27667E-07   -0.30181E-07  2200   0.443E-03
   1 F= -.54920682E+03 E0= -.54920682E+03  d E =-.389488E-37
  in kB      -1.16832    -1.10906    -1.06354    -0.00321    -0.02556     0.04126
  largest force 4.2 meV/Å
point 11
DAV:  14    -0.549206832176E+03   -0.16153E-07   -0.18580E-07  2176   0.363E-03
   1 F= -.54920683E+03 E0= -.54920683E+03  d E =-.532203E-37
  in kB      -1.15883    -1.10472    -1.06646    -0.00344    -0.02718     0.03599
  largest force 3.3 meV/Å
point 12
DAV:  14    -0.549206838941E+03   -0.21402E-07   -0.16539E-07  2164   0.369E-03
   1 F= -.54920684E+03 E0= -.54920684E+03  d E =-.999953E-37
  in kB      -1.15888    -1.10061    -1.06686    -0.00205    -0.02821     0.03622
  largest force 1.7 meV/Å
point 13
DAV:  14    -0.549206839021E+03   -0.13461E-08   -0.13373E-08  2164   0.113E-03
   1 F= -.54920684E+03 E0= -.54920684E+03  d E =-.146794E-36
  in kB      -1.16119    -1.10297    -1.06908    -0.00184    -0.02802     0.03629
  largest force 0.8 meV/Å
```

The last point's cell, and its atoms' positions in Å and forces in eV/Å, follow. The atoms are in the order 2 Na, 6 Al, 36 Cl, 6 Ti and 8 Br.

```
  volume of cell :     1739.69
      direct lattice vectors                 reciprocal lattice vectors
     9.283222672  0.001432320  0.002233475     0.107718638  0.004321464  0.007928637
    -0.519588988 12.959100611 -0.004145550    -0.000013787  0.077167796  0.007816068
    -1.005642614 -1.464897930 14.461118209    -0.000016641  0.000021454  0.069151962

 POSITION                                       TOTAL-FORCE (eV/Angst)
 -----------------------------------------------------------------------------------
      5.12029     11.19113      0.23355        -0.000061     -0.000498     -0.000258
      5.31706      4.75541      0.09790        -0.000317     -0.000404     -0.000324
      8.14162     10.07242      1.43626         0.000031      0.000074      0.000094
     -1.03122      4.14975     12.75051         0.000017      0.000059      0.000028
      2.34403     -0.16382     12.88233         0.000006      0.000082      0.000109
      8.31322      3.81445      1.49803         0.000102      0.000123      0.000089
     -1.33572     10.63194     12.76623         0.000001      0.000055      0.000070
      2.11263      6.32396     13.01700         0.000100     -0.000024      0.000010
      6.16997      4.45985     12.79158         0.000066     -0.000139     -0.000033
      2.81901      5.24796     11.37457         0.000031      0.000029      0.000212
     -0.29287      3.21068      7.29274        -0.000005      0.000152     -0.000023
      2.64653      1.93737     12.85776         0.000009      0.000105      0.000036
      0.45671     11.13440      0.16139         0.000078      0.000024     -0.000060
      3.65665      6.95700      0.44282        -0.000189      0.000116     -0.000149
      5.31107     10.96845      5.56630        -0.000328     -0.000144     -0.000152
      6.90971      9.03327      0.05379         0.000072     -0.000200     -0.000183
      5.59267      8.10087      3.50286        -0.000015      0.000122      0.000276
      2.89226      2.11718      9.15933         0.000162      0.000083      0.000134
      2.56126      5.33353      7.33518        -0.000078     -0.000035      0.000116
      0.00124      8.89571      2.72267         0.000079      0.000090      0.000167
      5.71368      4.27111      9.12337        -0.000157     -0.000087      0.000220
      2.60687      8.60511      5.39051        -0.000106     -0.000035      0.000047
     -0.14978     -0.10088      9.05348         0.000360     -0.000303     -0.000034
     -0.23116      3.15144     11.11759         0.000091     -0.000038      0.000087
      7.02613     11.67795      2.26183         0.000165      0.000228      0.000042
      0.04141     -0.26339     12.94035         0.000014      0.000095      0.000135
      5.86639     10.94377     12.89430         0.000052     -0.000125      0.000047
     -0.19745     -0.09461      5.49613         0.000159     -0.000150      0.000201
      2.45409     11.73437     11.19936         0.000121     -0.000006     -0.000108
     -0.57602      9.78546      7.23298         0.000145      0.000101      0.000053
      2.41423      8.42673     12.96823        -0.000008     -0.000104     -0.000117
      0.71155      4.62617      0.15788         0.000045     -0.000007     -0.000216
      3.59531      3.81715      2.24923         0.000089      0.000239     -0.000236
      3.95978      0.46191      0.28183        -0.000074      0.000254     -0.000007
      7.12644      2.59398      0.22369         0.000075      0.000314     -0.000290
      5.73974      1.30090      3.52651         0.000186      0.000066     -0.000077
      2.23195     11.92949      7.22197        -0.000212     -0.000135     -0.000022
      0.04304      2.82584      3.02677        -0.000198      0.000044      0.000093
      5.62699      7.63160     10.95458         0.000030     -0.000089      0.000122
      5.54731     10.74341      9.19281        -0.000040     -0.000093     -0.000051
      2.74347      2.14834      5.26348        -0.000354     -0.000259      0.000236
     -0.58002      9.61993     11.12016        -0.000039      0.000015     -0.000134
      7.18817      5.53472      2.02226         0.000297      0.000186     -0.000301
     -0.18508      6.21577     12.98295         0.000067      0.000019      0.000213
      0.39062      5.27186      7.28884        -0.000206      0.000177     -0.000059
      5.06120      2.19997      9.14504         0.000076     -0.000227      0.000163
      4.22296      9.57009      4.32397         0.000532      0.000499      0.000335
      0.06055     11.86222      7.25794        -0.000729      0.000308     -0.000160
      4.88182      8.67632      9.20108        -0.000049     -0.000437     -0.000308
      4.39499      2.90568      4.08844        -0.000440     -0.000436     -0.000017
     -0.36521      6.32550      5.36235         0.000202     -0.000325     -0.000046
      5.88137      1.12640      7.25604        -0.000197      0.000081     -0.000038
      3.22474     10.75943      2.56681        -0.000157      0.000036      0.000363
      5.92686      1.10907     10.99797         0.000039      0.000134     -0.000345
      5.68404      7.60068      7.29962         0.000197      0.000224      0.000073
      5.56005      4.51307      5.26700         0.000171      0.000110      0.000041
      2.57103      8.63174      9.17811         0.000114      0.000064      0.000168
     -0.44541      6.39491      9.14237        -0.000021     -0.000010     -0.000235
 -----------------------------------------------------------------------------------
    total drift:                                0.000196      0.002456     -0.000602
```

This is the unstrained structure of polymorph F1. Reduced by its symmetry, with the conventional cell in Å and degrees and one atom of each site, it is:

```
P1; a 9.283, b 12.970, c 14.570, α 95.6, β 93.9, γ 92.3
Na 0.602 0.865 0.016
Na 0.594 0.368 0.007
Ti 0.123 0.464 0.504
Ti 0.627 0.241 0.632
Ti 0.531 0.772 0.299
Ti 0.115 0.972 0.502
Ti 0.636 0.741 0.636
Ti 0.518 0.256 0.283
Al 0.932 0.788 0.099
Al 0.008 0.420 0.882
Al 0.354 0.088 0.891
Al 0.924 0.306 0.104
Al 0.003 0.920 0.883
Al 0.358 0.590 0.900
Br 0.031 0.530 0.371
Br 0.696 0.144 0.502
Br 0.414 0.850 0.178
Br 0.730 0.171 0.760
Br 0.703 0.644 0.505
Br 0.660 0.389 0.364
Br 0.387 0.738 0.635
Br 0.052 0.565 0.632
Cl 0.785 0.444 0.885
Cl 0.417 0.494 0.787
Cl 0.040 0.305 0.504
Cl 0.395 0.250 0.889
Cl 0.099 0.860 0.011
Cl 0.427 0.540 0.031
Cl 0.664 0.890 0.385
Cl 0.784 0.697 0.004
Cl 0.665 0.652 0.242
Cl 0.393 0.235 0.633
Cl 0.357 0.469 0.507
Cl 0.060 0.708 0.188
Cl 0.706 0.401 0.631
Cl 0.361 0.706 0.373
Cl 0.055 0.063 0.626
Cl 0.077 0.330 0.769
Cl 0.825 0.919 0.157
Cl 0.106 0.081 0.895
Cl 0.781 0.945 0.892
Cl 0.022 0.036 0.380
Cl 0.404 0.993 0.775
Cl 0.038 0.812 0.500
Cl 0.399 0.752 0.897
Cl 0.098 0.358 0.011
Cl 0.422 0.312 0.156
Cl 0.431 0.038 0.019
Cl 0.781 0.202 0.015
Cl 0.652 0.128 0.244
Cl 0.349 0.977 0.500
Cl 0.041 0.242 0.209
Cl 0.726 0.674 0.758
Cl 0.717 0.901 0.636
Cl 0.347 0.207 0.364
Cl 0.067 0.829 0.769
Cl 0.814 0.443 0.140
Cl 0.110 0.581 0.898
Na has 6 Br/Cl at 2.74–3.04 Å; Ti has 4 Br/Cl at 2.16–2.34 Å; Al has 4 Cl at 2.07–2.31 Å.
```

Tensors and directions refer to the frame that has x along a and y in the plane of a and b. In it the conventional cell's vectors, in Å, are:

```
a = 9.2832 0.0014 0.0022
b = -0.5196 12.9591 -0.0041
c = -1.0056 -1.4649 14.4611
```

### The strained cells

Hooke's law in Voigt's notation is σ = C ε, where the indices 1 to 6 stand for xx, yy, zz, yz, xz and xy, and a shear is the engineering strain, twice the tensor's entry. The symmetry of this cell leaves 21 independent constants. Each strain gives six stresses, and 6 strains fix them all. Each is taken with both signs, and half the difference of the two stresses is used, which cancels the stress at rest and the term of second order. In each run the first point has the atoms carried along by the strain, and the later ones relax them at a fixed cell. The last geometry is calculated again, from its own orbitals, since the stress settles later than the energy. The forces' change between such repeats is their noise, and can take them a little over the limit.

Strain 1 is ε₁ = 1%.

```
point 1
DAV:  13    -0.549164159949E+03   -0.64952E-07   -0.95828E-06  3368   0.188E-02
   1 F= -.54916416E+03 E0= -.54916416E+03  d E =-.198300E-41
  in kB      -8.84038    -3.47899    -3.34965    -0.01859    -0.11762     0.18352
  largest force 334.9 meV/Å
point 2
DAV:  11    -0.549198352383E+03    0.17404E-06   -0.22116E-05  3832   0.212E-02
   1 F= -.54919835E+03 E0= -.54919835E+03  d E =-.850743E-44
  in kB      -2.39222    -1.52929    -1.48098    -0.16464    -0.06037     0.03855
  largest force 19.0 meV/Å
point 3
DAV:   8    -0.549198712745E+03   -0.94696E-06   -0.29428E-06  2896   0.128E-02
   1 F= -.54919871E+03 E0= -.54919871E+03  d E =-.996044E-41
  in kB      -2.60836    -1.51869    -1.49652    -0.17096    -0.03825     0.04105
  largest force 6.8 meV/Å
point 4
DAV:  12    -0.549197895145E+03    0.44338E-06   -0.32193E-06  2688   0.111E-02
   1 F= -.54919790E+03 E0= -.54919790E+03  d E =-.249655E-38
  in kB      -3.00313    -1.56194    -1.61335    -0.18063     0.04245     0.01787
  largest force 31.9 meV/Å
point 5
DAV:  14    -0.549198824490E+03   -0.65884E-07   -0.11538E-06  2488   0.110E-02
   1 F= -.54919882E+03 E0= -.54919882E+03  d E =-.281729E-37
  in kB      -2.66160    -1.51839    -1.51354    -0.18338    -0.01985     0.04000
  largest force 6.2 meV/Å
point 6
DAV:  14    -0.549198794771E+03   -0.76136E-07   -0.10123E-06  2368   0.824E-03
   1 F= -.54919879E+03 E0= -.54919879E+03  d E =-.721095E-37
  in kB      -2.63615    -1.51980    -1.54386    -0.20323    -0.01164     0.03340
  largest force 11.0 meV/Å
point 7
DAV:  14    -0.549198885487E+03   -0.64774E-07   -0.98583E-07  2368   0.854E-03
   1 F= -.54919889E+03 E0= -.54919889E+03  d E =-.163221E-36
  in kB      -2.58870    -1.51456    -1.51479    -0.18832    -0.01704     0.04078
  largest force 7.2 meV/Å
point 8
DAV:  14    -0.549198893701E+03   -0.83735E-07   -0.89903E-07  2272   0.754E-03
   1 F= -.54919889E+03 E0= -.54919889E+03  d E =-.176678E-36
  in kB      -2.54248    -1.51630    -1.50790    -0.19074    -0.00692     0.03749
  largest force 8.0 meV/Å
point 9
DAV:  14    -0.549198823106E+03    0.94795E-07   -0.28658E-06  2728   0.157E-02
   1 F= -.54919882E+03 E0= -.54919882E+03  d E =-.105051E-49
  in kB      -2.67087    -1.52732    -1.52594    -0.18047    -0.01820     0.03862
  largest force 6.3 meV/Å
point 10
DAV:  14    -0.549198855528E+03   -0.90324E-07   -0.48096E-07  2368   0.682E-03
   1 F= -.54919886E+03 E0= -.54919886E+03  d E =-.257933E-42
  in kB      -2.57334    -1.51446    -1.50862    -0.18348    -0.03065     0.03969
  largest force 6.0 meV/Å
point 11
DAV:  14    -0.549198855635E+03   -0.22774E-08   -0.19719E-08  2344   0.134E-03
   1 F= -.54919886E+03 E0= -.54919886E+03  d E =-.526070E-39
  in kB      -2.57447    -1.51554    -1.50959    -0.18346    -0.03055     0.03971
  largest force 6.0 meV/Å
```

The last point's cell, positions and forces are:

```
  volume of cell :     1757.09
      direct lattice vectors                 reciprocal lattice vectors
     9.376054900  0.001432300  0.002233500     0.106652117  0.004321464  0.007928637
    -0.524784900 12.959100600 -0.004145600    -0.000013650  0.077167797  0.007816068
    -1.015699000 -1.464897900 14.461118200    -0.000016476  0.000021454  0.069151962

 POSITION                                       TOTAL-FORCE (eV/Angst)
 -----------------------------------------------------------------------------------
      5.18178     11.19568      0.20937         0.004685     -0.003006     -0.002116
      5.39738      4.74078      0.07464        -0.001531     -0.002118      0.001800
      8.20916     10.09974      1.44961         0.000124      0.000203     -0.000039
     -1.02766      4.14868     12.75972        -0.000145      0.000063      0.000130
      2.36659     -0.16875     12.88326         0.000318     -0.000337      0.000369
      8.39478      3.81476      1.50355        -0.000001     -0.000270     -0.000389
     -1.33600     10.63215     12.77391        -0.000002      0.000037      0.000137
      2.14069      6.31213     13.01504        -0.000236      0.000195     -0.000035
      6.26778      4.47365     12.79478         0.000290     -0.000250     -0.000009
      2.84440      5.24778     11.36360        -0.000017      0.000431     -0.000077
     -0.29518      3.20925      7.30164        -0.000166      0.000187      0.000344
      2.66597      1.93367     12.86622         0.000081     -0.000556     -0.000044
      0.45087     11.13677      0.17662        -0.000018      0.000106     -0.000485
      3.71381      6.93403      0.43020        -0.000566      0.000662     -0.000508
      5.32781     10.97303      5.54771        -0.000047      0.000818      0.001318
      6.99264      9.04156      0.06699         0.000238     -0.000082     -0.000194
      5.65298      8.09248      3.51063         0.000389     -0.000455      0.000737
      2.94137      2.11969      9.15519         0.000189      0.000159     -0.000524
      2.55701      5.33527      7.32859        -0.000062      0.000154     -0.000110
     -0.03537      8.94828      2.76899        -0.000350      0.000196      0.000367
      5.76336      4.27612      9.12096         0.000377      0.000024     -0.000354
      2.64679      8.58527      5.37538        -0.000477     -0.000632      0.000975
     -0.14761     -0.10272      9.05573        -0.000732      0.000539      0.000289
     -0.23077      3.14144     11.13042        -0.000566      0.000786     -0.000267
      7.07904     11.71170      2.24213         0.000037      0.000093     -0.000255
      0.06285     -0.26904     12.94817         0.000068      0.000284     -0.001222
      5.95932     10.95333     12.89232         0.000272      0.000599     -0.000376
     -0.21117     -0.10212      5.49979        -0.000603      0.000818      0.000025
      2.47269     11.73610     11.19620         0.000006      0.000868      0.000224
     -0.58039      9.78150      7.24141        -0.000227     -0.001186      0.000164
      2.43380      8.41720     12.97762        -0.000158     -0.000607     -0.000287
      0.70993      4.62425      0.17237        -0.000105     -0.000243     -0.000572
      3.63940      3.81315      2.23238         0.000142     -0.000745      0.001096
      4.00451      0.45143      0.27668        -0.000745      0.000541     -0.000421
      7.21547      2.59048      0.22443         0.000568      0.000217      0.000252
      5.78382      1.30931      3.52676         0.000239      0.000840      0.000590
      2.22527     11.93042      7.21196         0.001022      0.000965      0.000177
      0.03208      2.83229      3.03637        -0.000381      0.000486      0.000105
      5.67531      7.64285     10.96060        -0.000628      0.000352     -0.000338
      5.60048     10.74758      9.19202        -0.000362      0.000257     -0.000736
      2.77543      2.14717      5.24795         0.000004      0.000153      0.000437
     -0.57974      9.61236     11.13262        -0.000340      0.000224      0.000056
      7.25831      5.53032      2.01893        -0.000038     -0.000638     -0.000215
     -0.15944      6.20578     12.99516        -0.000013     -0.000322     -0.001256
      0.38550      5.27155      7.29201         0.000433     -0.000037      0.000290
      5.11050      2.20484      9.14403        -0.000861      0.000540     -0.000840
      4.26186      9.55356      4.30919        -0.000179      0.000128      0.001980
      0.05358     11.85911      7.25873         0.000118      0.000229     -0.000105
      4.93159      8.68139      9.20236        -0.000798     -0.000289     -0.000826
      4.42969      2.90966      4.07896         0.000018      0.000002      0.000844
     -0.38229      6.32137      5.36810         0.000048     -0.000290      0.000747
      5.93530      1.12791      7.25871        -0.000093      0.000116      0.000084
      3.26863     10.71149      2.52883         0.000564      0.000180     -0.000014
      5.97327      1.12049     11.00300        -0.000138      0.000175     -0.000841
      5.74180      7.60394      7.30538         0.000246     -0.000484      0.000210
      5.58494      4.52215      5.26167        -0.000022      0.000080      0.000569
      2.61985      8.63354      9.17406         0.000199     -0.000194     -0.000156
     -0.44633      6.39687      9.14695        -0.000070      0.000038     -0.000709
 -----------------------------------------------------------------------------------
    total drift:                               -0.005498     -0.004053      0.002887
```

Strain 1 reversed is ε₁ = −1%.

```
point 1
DAV:  13    -0.549163427444E+03    0.59181E-06   -0.56516E-06  2928   0.191E-02
   1 F= -.54916343E+03 E0= -.54916343E+03  d E =-.782985E-12
  in kB       7.06525     1.37534     1.29342     0.03485     0.06329    -0.13752
  largest force 368.5 meV/Å
point 2
DAV:  11    -0.549198492768E+03    0.15389E-05   -0.62491E-06  3240   0.127E-02
   1 F= -.54919849E+03 E0= -.54919849E+03  d E =-.926788E-38
  in kB       0.54720    -0.64280    -0.57754     0.16719    -0.01870     0.00800
  largest force 20.1 meV/Å
point 3
DAV:   8    -0.549198700079E+03    0.18699E-05   -0.97047E-06  4056   0.194E-02
   1 F= -.54919870E+03 E0= -.54919870E+03  d E =-.479663E-37
  in kB       0.41025    -0.67352    -0.66526     0.19037    -0.00519     0.05423
  largest force 13.1 meV/Å
point 4
DAV:   8    -0.549199087063E+03    0.69064E-06   -0.50587E-06  3336   0.131E-02
   1 F= -.54919909E+03 E0= -.54919909E+03  d E =-.197844E-36
  in kB       0.40070    -0.64239    -0.59063     0.19892    -0.01192     0.05383
  largest force 6.7 meV/Å
point 5
DAV:  14    -0.549198330522E+03   -0.11271E-06   -0.21491E-06  2512   0.133E-02
   1 F= -.54919833E+03 E0= -.54919833E+03  d E =-.116071E-34
  in kB       0.24529    -0.65071    -0.53236     0.23927    -0.04478     0.04663
  largest force 21.5 meV/Å
point 6
DAV:  14    -0.549199240433E+03   -0.66069E-07   -0.13980E-06  2392   0.103E-02
   1 F= -.54919924E+03 E0= -.54919924E+03  d E =-.320786E-35
  in kB       0.38092    -0.63111    -0.55399     0.20672    -0.02743     0.04929
  largest force 7.1 meV/Å
point 7
DAV:  14    -0.549199082462E+03   -0.25003E-06   -0.28146E-06  2728   0.160E-02
   1 F= -.54919908E+03 E0= -.54919908E+03  d E =-.109968E-39
  in kB       0.39831    -0.64977    -0.60376     0.20282    -0.00970     0.05500
  largest force 6.1 meV/Å
point 8
DAV:  14    -0.549199195011E+03   -0.10453E-06   -0.11927E-06  2368   0.882E-03
   1 F= -.54919920E+03 E0= -.54919920E+03  d E =-.531929E-37
  in kB       0.37371    -0.63763    -0.56729     0.20750    -0.02897     0.04721
  largest force 7.8 meV/Å
point 9
DAV:  14    -0.549199201769E+03   -0.13752E-06   -0.12284E-06  2368   0.111E-02
   1 F= -.54919920E+03 E0= -.54919920E+03  d E =-.330040E-36
  in kB       0.40045    -0.64370    -0.57182     0.20296    -0.01812     0.05567
  largest force 9.0 meV/Å
point 10
DAV:  14    -0.549199223452E+03   -0.61536E-07   -0.40752E-07  2272   0.531E-03
   1 F= -.54919922E+03 E0= -.54919922E+03  d E =-.126486E-35
  in kB       0.39285    -0.64276    -0.57350     0.20569    -0.02230     0.04997
  largest force 3.5 meV/Å
point 11
DAV:  14    -0.549199223547E+03   -0.13242E-08   -0.14293E-08  2200   0.123E-03
   1 F= -.54919922E+03 E0= -.54919922E+03  d E =-.275069E-35
  in kB       0.39509    -0.64037    -0.57159     0.20582    -0.02230     0.04977
  largest force 2.9 meV/Å
```

The last point's cell, positions and forces are:

```
  volume of cell :     1722.29
      direct lattice vectors                 reciprocal lattice vectors
     9.190390500  0.001432300  0.002233500     0.108806704  0.004321464  0.007928637
    -0.514393100 12.959100600 -0.004145600    -0.000013926  0.077167797  0.007816068
    -0.995586200 -1.464897900 14.461118200    -0.000016809  0.000021454  0.069151962

 POSITION                                       TOTAL-FORCE (eV/Angst)
 -----------------------------------------------------------------------------------
      5.04768     11.18855      0.26708        -0.001070     -0.002548      0.000939
      5.24240      4.75464      0.11097        -0.000611      0.001746      0.000991
      8.07096     10.04858      1.42591         0.000008     -0.000059     -0.000050
     -1.03236      4.15072     12.74216        -0.000058      0.000115      0.000111
      2.31742     -0.15952     12.87917        -0.000206      0.000033      0.000197
      8.23307      3.81384      1.49332         0.000017     -0.000065     -0.000014
     -1.33866     10.63064     12.76152        -0.000189      0.000012     -0.000093
      2.08866      6.33352     13.01452        -0.000240     -0.000200     -0.000138
      6.07513      4.44840     12.78856        -0.000578     -0.001406      0.001068
      2.79169      5.24968     11.37611        -0.000692      0.000350     -0.000837
     -0.29000      3.21188      7.28256         0.000414     -0.000111     -0.000018
      2.62376      1.94027     12.84424         0.000632     -0.000023     -0.001085
      0.46052     11.13415      0.15013         0.000048     -0.000185     -0.000097
      3.60913      6.97255      0.44670         0.000273     -0.000496     -0.000551
      5.29364     10.96322      5.58488         0.000463     -0.000247     -0.000129
      6.82457      9.02870      0.04344        -0.000165     -0.000356      0.000807
      5.52785      8.11249      3.49010        -0.000123      0.001587     -0.000503
      2.84456      2.11444      9.16008         0.000330     -0.000108      0.000649
      2.56522      5.33114      7.34112         0.000436      0.000459     -0.000360
      0.03324      8.84807      2.68094         0.001043     -0.000084     -0.001163
      5.66434      4.26618      9.12674         0.000296     -0.000315      0.000071
      2.56819      8.62324      5.40764         0.000233      0.000536     -0.000638
     -0.14787     -0.09956      9.05315        -0.000709     -0.000011     -0.000196
     -0.23116      3.15861     11.10634        -0.000345      0.001426     -0.000152
      6.97035     11.64795      2.28321         0.000189     -0.000484      0.000037
      0.01661     -0.25836     12.93315        -0.000220      0.000126     -0.000290
      5.77038     10.93164     12.89968        -0.000469     -0.001026      0.000537
     -0.18330     -0.08732      5.49356         0.000004     -0.001104     -0.000395
      2.43172     11.73115     11.20115         0.000232     -0.000556      0.000283
     -0.56986      9.78940      7.22655         0.000319      0.000105      0.000394
      2.39726      8.43435     12.95841        -0.000115      0.000035      0.000331
      0.71447      4.62920      0.14547         0.000337      0.000385      0.000215
      3.55326      3.82337      2.26353        -0.000695     -0.000553     -0.000155
      3.91162      0.47573      0.28656        -0.000196      0.000809      0.000239
      7.04412      2.59315      0.22204         0.001046     -0.000518      0.000237
      5.69874      1.29645      3.52569        -0.000068     -0.000303     -0.000571
      2.23971     11.92768      7.23038        -0.000399      0.000442      0.000197
      0.05368      2.82039      3.01982         0.000394      0.000807      0.000411
      5.57962      7.61901     10.94925         0.000676      0.000360      0.000084
      5.49631     10.74004      9.19673         0.000240     -0.000270     -0.000163
      2.71243      2.14844      5.27577         0.000133      0.000447     -0.000006
     -0.58131      9.62558     11.11220         0.000089      0.000479      0.000104
      7.11476      5.53655      2.02282         0.000089     -0.000126     -0.000158
     -0.20691      6.22448     12.97185        -0.000145      0.000061      0.000463
      0.39567      5.27209      7.28456         0.000301      0.000080      0.000203
      5.01317      2.19498      9.14596        -0.000246     -0.000033     -0.000448
      4.18171      9.58821      4.33881         0.000119     -0.000216     -0.000126
      0.06882     11.86528      7.25781        -0.000166     -0.000044      0.000124
      4.83482      8.67183      9.20095        -0.000224     -0.000345      0.000051
      4.36056      2.90372      4.09580         0.000034     -0.000009      0.000142
     -0.34758      6.32962      5.35527        -0.000099     -0.000029     -0.000452
      5.83009      1.12542      7.25364        -0.000055      0.000314     -0.000222
      3.17293     10.81403      2.61210        -0.000374      0.000575      0.000864
      5.87874      1.09703     10.99413         0.000125      0.000173     -0.000133
      5.62957      7.59967      7.29430        -0.000276      0.000192     -0.000304
      5.53200      4.50673      5.27239         0.000315     -0.000172     -0.000515
      2.52510      8.63094      9.18194         0.000123      0.000195      0.000146
     -0.44320      6.39189      9.13776        -0.000226      0.000157      0.000069
 -----------------------------------------------------------------------------------
    total drift:                               -0.002635     -0.002274     -0.002200
```

Strain 2 is ε₂ = 1%.

```
point 1
DAV:  13    -0.549165622021E+03   -0.65898E-06   -0.99862E-06  3400   0.177E-02
   1 F= -.54916562E+03 E0= -.54916562E+03  d E =-.627234E-43
  in kB      -3.53368    -8.55652    -3.99755    -0.31581    -0.51404     0.00520
  largest force 304.2 meV/Å
point 2
DAV:  11    -0.549199348891E+03    0.88548E-08   -0.13227E-05  3496   0.182E-02
   1 F= -.54919935E+03 E0= -.54919935E+03  d E =-.109897E-42
  in kB      -1.56864    -2.16008    -1.53489     0.04344    -0.04575     0.03829
  largest force 20.5 meV/Å
point 3
DAV:   8    -0.549199527996E+03    0.12002E-05   -0.62751E-06  3168   0.176E-02
   1 F= -.54919953E+03 E0= -.54919953E+03  d E =-.288448E-40
  in kB      -1.58796    -2.44939    -1.56619    -0.01928    -0.04834     0.05122
  largest force 7.1 meV/Å
point 4
DAV:   7    -0.549199565600E+03   -0.10114E-05   -0.53946E-06  3824   0.223E-02
   1 F= -.54919957E+03 E0= -.54919957E+03  d E =-.496054E-39
  in kB      -1.60432    -2.51368    -1.59308    -0.03540    -0.05194     0.04304
  largest force 7.7 meV/Å
point 5
DAV:  14    -0.549199212174E+03   -0.59117E-07   -0.12598E-06  2392   0.103E-02
   1 F= -.54919921E+03 E0= -.54919921E+03  d E =-.598421E-37
  in kB      -1.59970    -2.50879    -1.64258    -0.06764    -0.04689     0.02414
  largest force 16.2 meV/Å
point 6
DAV:  14    -0.549199590708E+03   -0.12663E-06   -0.86859E-07  2368   0.714E-03
   1 F= -.54919959E+03 E0= -.54919959E+03  d E =-.927761E-37
  in kB      -1.58686    -2.40329    -1.58624    -0.02809    -0.04737     0.03983
  largest force 2.6 meV/Å
point 7
DAV:  14    -0.549199498321E+03   -0.93853E-07   -0.76373E-07  2344   0.720E-03
   1 F= -.54919950E+03 E0= -.54919950E+03  d E =-.291187E-36
  in kB      -1.57864    -2.28634    -1.57946    -0.01343    -0.04801     0.03551
  largest force 8.1 meV/Å
point 8
DAV:  14    -0.549199588707E+03   -0.83994E-07   -0.11135E-06  2272   0.103E-02
   1 F= -.54919959E+03 E0= -.54919959E+03  d E =-.969497E-36
  in kB      -1.58088    -2.37808    -1.57776    -0.02258    -0.04674     0.03947
  largest force 5.4 meV/Å
point 9
DAV:  14    -0.549199569107E+03   -0.48251E-07   -0.35869E-07  2224   0.557E-03
   1 F= -.54919957E+03 E0= -.54919957E+03  d E =-.178278E-35
  in kB      -1.58274    -2.39855    -1.58304    -0.02412    -0.03829     0.03670
  largest force 4.6 meV/Å
point 10
DAV:  14    -0.549199569205E+03   -0.20118E-08   -0.16838E-08  2176   0.127E-03
   1 F= -.54919957E+03 E0= -.54919957E+03  d E =-.350944E-35
  in kB      -1.58367    -2.39947    -1.58383    -0.02429    -0.03844     0.03676
  largest force 2.2 meV/Å
```

The last point's cell, positions and forces are:

```
  volume of cell :     1757.09
      direct lattice vectors                 reciprocal lattice vectors
     9.283222700  0.001446600  0.002233500     0.107718638  0.004278677  0.007928637
    -0.519589000 13.088691600 -0.004145600    -0.000013786  0.076403759  0.007816068
    -1.005642600 -1.479546900 14.461118200    -0.000016641  0.000021242  0.069151962

 POSITION                                       TOTAL-FORCE (eV/Angst)
 -----------------------------------------------------------------------------------
      5.11413     11.28773      0.21576        -0.001711      0.001006     -0.000488
      5.31593      4.79483      0.07599        -0.000518     -0.001169      0.000808
      8.13608     10.18397      1.43465        -0.000082     -0.000165      0.000101
     -1.02713      4.19143     12.75131         0.000201      0.000588     -0.000220
      2.35090     -0.18418     12.88464         0.000193      0.001263     -0.000419
      8.30700      3.88593      1.50488        -0.000294      0.000631     -0.000121
     -1.33454     10.73972     12.77272         0.000388      0.000530     -0.000272
      2.11800      6.36609     13.02194         0.000091      0.001269     -0.000155
      6.17467      4.50837     12.78625        -0.000299      0.000708      0.000510
      2.82604      5.28823     11.38056         0.000152      0.000388      0.000125
     -0.29587      3.27176      7.28044         0.000491     -0.000308      0.000874
      2.64300      1.91950     12.86100        -0.000442     -0.001600     -0.000066
      0.45520     11.24825      0.16521        -0.000230      0.000500      0.000062
      3.66714      7.00805      0.44383         0.000288      0.000334     -0.000162
      5.30601     11.07346      5.56603        -0.000003      0.000006     -0.000340
      6.91685      9.13803      0.04534        -0.000315      0.000292      0.000171
      5.59336      8.19978      3.50576         0.000907     -0.000971      0.000272
      2.89507      2.13498      9.15588        -0.000542      0.000422      0.000014
      2.56050      5.38978      7.33406         0.000275     -0.000106      0.000845
     -0.00987      9.01309      2.73148        -0.000163     -0.000468     -0.000798
      5.71540      4.28781      9.11620        -0.000544     -0.000404      0.000104
      2.60595      8.71017      5.38986        -0.000101     -0.000411      0.000038
     -0.15399     -0.10240      9.05565         0.000229     -0.000562     -0.000153
     -0.22531      3.18981     11.12118         0.000244      0.000109      0.000044
      7.01066     11.78704      2.25262         0.000779     -0.001123      0.000467
      0.04830     -0.28695     12.94994        -0.000592     -0.000699     -0.000302
      5.86919     11.06400     12.90407         0.000007     -0.000058     -0.000336
     -0.19581     -0.08999      5.50085         0.000233     -0.000910     -0.000185
      2.45799     11.84450     11.19927        -0.000201      0.000618      0.000238
     -0.58265      9.91242      7.23296         0.001161      0.000147     -0.000252
      2.40911      8.47133     12.97232        -0.000515     -0.001501      0.000127
      0.71074      4.67866      0.15908        -0.000269      0.000316      0.000000
      3.60841      3.82474      2.23670        -0.000502      0.001738      0.000705
      3.97571      0.44936      0.27837        -0.000396      0.000549      0.000499
      7.13123      2.64517      0.23857        -0.000317     -0.000177     -0.001306
      5.74036      1.31027      3.53509         0.000554      0.001540     -0.000517
      2.22886     12.05274      7.22876         0.000434     -0.000592     -0.000337
      0.02913      2.91914      3.05279         0.000179     -0.000403     -0.000318
      5.62113      7.71299     10.95180         0.000849      0.000379      0.000834
      5.54025     10.82764      9.19387         0.000270     -0.000163      0.000130
      2.74684      2.17995      5.26395        -0.000737     -0.000036     -0.000724
     -0.58370      9.72395     11.12655         0.000358      0.000270      0.000160
      7.17666      5.61096      2.00289         0.000418     -0.002086      0.000528
     -0.17950      6.25700     12.98760        -0.000331     -0.000477      0.000607
      0.38946      5.33316      7.28633        -0.000366     -0.001345      0.000235
      5.06425      2.21563      9.14354        -0.000102      0.001797     -0.000235
      4.22333      9.67181      4.32178         0.000195      0.000142      0.000574
      0.05723     11.98893      7.26095        -0.000334     -0.001269     -0.000013
      4.87745      8.75885      9.19817         0.000540      0.001998     -0.000095
      4.40158      2.92455      4.08456         0.000177     -0.000410     -0.000554
     -0.36378      6.39992      5.36570        -0.000468      0.000399     -0.000329
      5.88359      1.13400      7.25857         0.000403     -0.000500     -0.000808
      3.22702     10.85622      2.55985        -0.000272      0.000554     -0.000063
      5.92682      1.12588     10.99985         0.000345     -0.000223      0.000845
      5.68124      7.67860      7.29937         0.000432     -0.000350     -0.000481
      5.56811      4.53890      5.25408         0.000803      0.000004     -0.000427
      2.56608      8.71412      9.17613        -0.000623     -0.000006     -0.000003
     -0.44704      6.45202      9.14307        -0.000325     -0.000004      0.000560
 -----------------------------------------------------------------------------------
    total drift:                                0.006477     -0.001168      0.005315
```

Strain 2 reversed is ε₂ = −1%.

```
point 1
DAV:  13    -0.549164233100E+03    0.65754E-06   -0.53450E-06  2872   0.189E-02
   1 F= -.54916423E+03 E0= -.54916423E+03  d E =-.883219E-11
  in kB       1.32341     6.83914     1.99103     0.38344     0.49748     0.06603
  largest force 330.2 meV/Å
point 2
DAV:  11    -0.549198266328E+03    0.25089E-05   -0.75592E-06  3224   0.132E-02
   1 F= -.54919827E+03 E0= -.54919827E+03  d E =-.105117E-44
  in kB      -0.67412     0.47140    -0.47011     0.01553     0.00766     0.04118
  largest force 16.8 meV/Å
point 3
DAV:   8    -0.549198386604E+03    0.12634E-05   -0.13744E-05  4184   0.219E-02
   1 F= -.54919839E+03 E0= -.54919839E+03  d E =-.333551E-43
  in kB      -0.73029     0.44763    -0.53211     0.03294    -0.01397     0.03293
  largest force 11.8 meV/Å
point 4
DAV:   8    -0.549198656283E+03   -0.26317E-06   -0.33457E-06  2608   0.148E-02
   1 F= -.54919866E+03 E0= -.54919866E+03  d E =-.451893E-43
  in kB      -0.74122     0.42929    -0.48083     0.01789    -0.01368     0.04624
  largest force 6.2 meV/Å
point 5
DAV:  14    -0.549198339955E+03   -0.39588E-07   -0.92413E-07  2368   0.732E-03
   1 F= -.54919834E+03 E0= -.54919834E+03  d E =-.611360E-44
  in kB      -0.72781     0.36631    -0.40610     0.02837    -0.01503     0.06306
  largest force 14.3 meV/Å
point 6
DAV:  14    -0.549198708196E+03   -0.77835E-07   -0.13741E-06  2368   0.108E-02
   1 F= -.54919871E+03 E0= -.54919871E+03  d E =-.121152E-42
  in kB      -0.72871     0.41601    -0.44754     0.03122    -0.00933     0.05098
  largest force 4.5 meV/Å
point 7
DAV:  14    -0.549198707644E+03   -0.20375E-06   -0.25979E-06  2704   0.148E-02
   1 F= -.54919871E+03 E0= -.54919871E+03  d E =-.772591E-47
  in kB      -0.73450     0.40973    -0.45623     0.03311    -0.00866     0.05026
  largest force 3.2 meV/Å
point 8
DAV:  14    -0.549198716101E+03   -0.56916E-07   -0.51516E-07  2392   0.671E-03
   1 F= -.54919872E+03 E0= -.54919872E+03  d E =-.800787E-43
  in kB      -0.72974     0.39510    -0.46587     0.02969    -0.01611     0.04834
  largest force 4.4 meV/Å
point 9
DAV:  14    -0.549198721563E+03   -0.20376E-07   -0.21157E-07  2368   0.383E-03
   1 F= -.54919872E+03 E0= -.54919872E+03  d E =-.623728E-42
  in kB      -0.73635     0.39728    -0.46477     0.03032    -0.01256     0.04868
  largest force 2.4 meV/Å
point 10
DAV:  14    -0.549198721606E+03    0.66575E-09   -0.18125E-08  2200   0.119E-03
   1 F= -.54919872E+03 E0= -.54919872E+03  d E =-.190369E-41
  in kB      -0.73592     0.39791    -0.46477     0.03029    -0.01294     0.04902
  largest force 1.1 meV/Å
```

The last point's cell, positions and forces are:

```
  volume of cell :     1722.29
      direct lattice vectors                 reciprocal lattice vectors
     9.283222700  0.001418000  0.002233500     0.107718638  0.004365115  0.007928637
    -0.519589000 12.829509600 -0.004145600    -0.000013787  0.077947269  0.007816068
    -1.005642600 -1.450248900 14.461118200    -0.000016641  0.000021671  0.069151962

 POSITION                                       TOTAL-FORCE (eV/Angst)
 -----------------------------------------------------------------------------------
      5.12197     11.08898      0.26255         0.000113     -0.000041      0.000074
      5.32419      4.70684      0.11437        -0.000037      0.000438      0.000210
      8.14935      9.95997      1.43825        -0.000004     -0.000037      0.000130
     -1.03308      4.10728     12.74833        -0.000055      0.000183     -0.000022
      2.33603     -0.14544     12.87760        -0.000098      0.000030      0.000036
      8.32252      3.74822      1.49378        -0.000095      0.000158      0.000034
     -1.33946     10.52347     12.76131         0.000011     -0.000133      0.000134
      2.11011      6.27901     13.00916         0.000054      0.000098      0.000196
      6.16737      4.40943     12.79460         0.000430      0.000050     -0.000597
      2.81163      5.20857     11.36195         0.000081      0.000167     -0.000590
     -0.29321      3.15392      7.29787         0.000289      0.000093     -0.000020
      2.64964      1.95327     12.85302        -0.000241     -0.000151     -0.000393
      0.45915     11.02110      0.15837         0.000137     -0.000116     -0.000213
      3.65096      6.89870      0.43627        -0.000278      0.000117     -0.000193
      5.31649     10.86455      5.57008         0.000121      0.000156      0.000331
      6.90470      8.92783      0.06284         0.000013     -0.000061     -0.000249
      5.58640      8.00833      3.49511        -0.000199     -0.000515      0.000172
      2.88909      2.09959      9.16379        -0.000133      0.000203     -0.000246
      2.56114      5.27755      7.33130        -0.000351     -0.000140      0.000106
      0.01581      8.77783      2.71335        -0.000337     -0.000244      0.000107
      5.71297      4.25245      9.13063        -0.000146     -0.000110     -0.000184
      2.60584      8.50375      5.39380         0.000039     -0.000118      0.000444
     -0.14698     -0.09629      9.05482        -0.000096     -0.000045     -0.000234
     -0.23513      3.11261     11.11230        -0.000172      0.000186     -0.000206
      7.04330     11.56664      2.27348         0.000109      0.000072     -0.000031
      0.03341     -0.24097     12.93142         0.000026     -0.000001     -0.000222
      5.86107     10.82010     12.88972         0.000238     -0.000038     -0.000354
     -0.20057     -0.09368      5.49403        -0.000413      0.000038     -0.000028
      2.44732     11.62372     11.19564         0.000099      0.000310     -0.000251
     -0.57369      9.66393      7.23417         0.000093     -0.000997      0.000087
      2.42235      8.37947     12.96623         0.000078     -0.000416     -0.000258
      0.71471      4.57426      0.15605         0.000013      0.000067     -0.000110
      3.58568      3.80052      2.25713         0.000181      0.000255      0.000385
      3.94492      0.47310      0.28239        -0.000255      0.000288     -0.000166
      7.12729      2.54055      0.21615         0.000131      0.000228      0.000164
      5.73898      1.28423      3.52103        -0.000219      0.000780      0.000238
      2.23272     11.80807      7.21746         0.000548      0.000292     -0.000016
      0.05975      2.74487      3.00750        -0.000452      0.000105      0.000715
      5.63255      7.54708     10.95604         0.000032      0.000015     -0.000163
      5.55340     10.65659      9.19387        -0.000186      0.000015      0.000006
      2.74075      2.11632      5.26367         0.000421      0.000154     -0.000229
     -0.57871      9.51618     11.11482        -0.000286     -0.000147     -0.000096
      7.20024      5.46420      2.03617         0.000105     -0.000202      0.000037
     -0.18808      6.17324     12.97712        -0.000002     -0.000183     -0.000239
      0.39076      5.21391      7.28693         0.000446     -0.000407      0.000137
      5.05776      2.18305      9.14862        -0.000216      0.000157     -0.000453
      4.21980      9.47307      4.32881        -0.000205      0.000013      0.000095
      0.06150     11.74012      7.25729         0.000044     -0.000328     -0.000161
      4.88490      8.59144      9.20373         0.000252      0.000939      0.000609
      4.38937      2.88199      4.09067        -0.000133     -0.000013      0.000205
     -0.36770      6.25662      5.35603         0.000196     -0.000316      0.000947
      5.87831      1.11814      7.25544        -0.000054      0.000345      0.000363
      3.21646     10.67367      2.58253         0.000025      0.000020      0.000105
      5.92601      1.09161     10.99898         0.000042      0.000032     -0.000695
      5.68550      7.52369      7.29773         0.000119     -0.000399      0.000493
      5.55456      4.48407      5.27431        -0.000136     -0.000136      0.000785
      2.57469      8.54843      9.18056         0.000150     -0.000306     -0.000199
     -0.44406      6.33791      9.13942         0.000162     -0.000402     -0.000528
 -----------------------------------------------------------------------------------
    total drift:                               -0.006500      0.001836     -0.002170
```

Strain 3 is ε₃ = 1%.

```
point 1
DAV:  13    -0.549166518613E+03    0.65775E-08   -0.66574E-06  2976   0.189E-02
   1 F= -.54916652E+03 E0= -.54916652E+03  d E =-.266048E-38
  in kB      -3.42885    -4.01507    -8.51128     0.91281     0.07650    -0.24561
  largest force 237.5 meV/Å
point 2
DAV:  11    -0.549200379188E+03    0.50868E-06   -0.10672E-05  3560   0.156E-02
   1 F= -.54920038E+03 E0= -.54920038E+03  d E =-.609876E-41
  in kB      -1.56157    -1.55317    -2.14375    -0.00192     0.06927     0.01214
  largest force 13.4 meV/Å
point 3
DAV:   8    -0.549200499003E+03    0.78822E-06   -0.47070E-06  2768   0.188E-02
   1 F= -.54920050E+03 E0= -.54920050E+03  d E =-.393965E-37
  in kB      -1.56651    -1.61282    -2.33900     0.03386     0.07167     0.01345
  largest force 8.7 meV/Å
point 4
DAV:   7    -0.549200523550E+03   -0.21010E-05   -0.16616E-05  4512   0.246E-02
   1 F= -.54920052E+03 E0= -.54920052E+03  d E =-.431568E-36
  in kB      -1.62393    -1.64978    -2.41790     0.05887     0.06708     0.01522
  largest force 5.3 meV/Å
point 5
DAV:  14    -0.549200052883E+03   -0.10707E-06   -0.11292E-06  2488   0.106E-02
   1 F= -.54920005E+03 E0= -.54920005E+03  d E =-.297097E-35
  in kB      -1.72866    -1.70276    -2.46271     0.10836     0.04811     0.02133
  largest force 19.9 meV/Å
point 6
DAV:  14    -0.549200530616E+03   -0.14903E-06   -0.17054E-06  2368   0.111E-02
   1 F= -.54920053E+03 E0= -.54920053E+03  d E =-.173590E-34
  in kB      -1.62349    -1.63553    -2.34128     0.06323     0.05975     0.01792
  largest force 6.7 meV/Å
point 7
DAV:  14    -0.549200433028E+03   -0.13641E-06   -0.13842E-06  2344   0.953E-03
   1 F= -.54920043E+03 E0= -.54920043E+03  d E =-.220398E-34
  in kB      -1.63975    -1.63168    -2.27418     0.06273     0.05360     0.02054
  largest force 8.8 meV/Å
point 8
DAV:  14    -0.549200482255E+03   -0.18768E-06   -0.90276E-07  2296   0.958E-03
   1 F= -.54920048E+03 E0= -.54920048E+03  d E =-.584800E-34
  in kB      -1.62673    -1.63267    -2.29156     0.05089     0.05920     0.02006
  largest force 7.0 meV/Å
point 9
DAV:  14    -0.549200453187E+03   -0.99346E-07   -0.10984E-06  2368   0.943E-03
   1 F= -.54920045E+03 E0= -.54920045E+03  d E =-.134152E-33
  in kB      -1.61802    -1.65726    -2.38613     0.08623     0.05683     0.00864
  largest force 10.1 meV/Å
point 10
DAV:  14    -0.549200512761E+03   -0.33338E-07   -0.57090E-07  2320   0.625E-03
   1 F= -.54920051E+03 E0= -.54920051E+03  d E =-.150711E-33
  in kB      -1.62575    -1.63608    -2.30597     0.06489     0.05898     0.01651
  largest force 4.1 meV/Å
point 11
DAV:  14    -0.549200512765E+03    0.75670E-09   -0.36827E-08  2164   0.133E-03
   1 F= -.54920051E+03 E0= -.54920051E+03  d E =-.178880E-33
  in kB      -1.62712    -1.63720    -2.30740     0.06505     0.05895     0.01661
  largest force 3.1 meV/Å
```

The last point's cell, positions and forces are:

```
  volume of cell :     1757.09
      direct lattice vectors                 reciprocal lattice vectors
     9.283222700  0.001432300  0.002255800     0.107718638  0.004321464  0.007850135
    -0.519589000 12.959100600 -0.004187100    -0.000013787  0.077167797  0.007738681
    -1.005642600 -1.464897900 14.605729400    -0.000016641  0.000021455  0.068467289

 POSITION                                       TOTAL-FORCE (eV/Angst)
 -----------------------------------------------------------------------------------
      5.11888     11.18905      0.23590         0.000580      0.001169      0.000085
      5.31756      4.75418      0.10260        -0.000045      0.002749      0.001509
      8.14416     10.05986      1.42794         0.000005     -0.000391     -0.000182
     -1.03307      4.15025     12.88097        -0.000129     -0.000177      0.000017
      2.34681     -0.16840     13.02278        -0.000276      0.000200     -0.000059
      8.31835      3.80465      1.48748         0.000008     -0.000400     -0.000253
     -1.33667     10.62780     12.89948         0.000033     -0.000016      0.000037
      2.11398      6.32320     13.14557        -0.000099      0.000040     -0.000368
      6.16734      4.45630     12.92533         0.000266     -0.000318      0.000080
      2.82050      5.24729     11.50325        -0.000292      0.000782     -0.001269
     -0.29556      3.21514      7.37583         0.000576     -0.000515     -0.000899
      2.65212      1.93266     12.99644        -0.000448      0.000104     -0.000700
      0.45474     11.12750      0.15037        -0.000248      0.000663      0.000122
      3.65394      6.95675      0.42894         0.000559     -0.001610     -0.000287
      5.30927     10.97387      5.60751        -0.000309      0.000129      0.000272
      6.90395      9.03138      0.04413        -0.000085     -0.000025      0.000004
      5.59002      8.09882      3.54868         0.000238     -0.000081      0.000212
      2.88715      2.12163      9.26707         0.000490     -0.000226     -0.000540
      2.55894      5.33455      7.41239         0.000341     -0.000207     -0.001285
      0.00789      8.86964      2.69896        -0.000562      0.001523      0.002112
      5.70985      4.27286      9.22294         0.000456     -0.000457     -0.000320
      2.60748      8.62160      5.43602        -0.000027     -0.000071      0.000125
     -0.14727     -0.09639      9.14919        -0.000394     -0.000286     -0.000082
     -0.23341      3.15377     11.24656         0.000747     -0.001658      0.001423
      7.03395     11.66073      2.27126         0.000237      0.001563     -0.000898
      0.04341     -0.26821     13.07573        -0.000201      0.000117      0.000699
      5.86506     10.93874     13.02624         0.000022     -0.000257     -0.000222
     -0.20574     -0.09065      5.58856        -0.000407      0.000182     -0.000842
      2.45879     11.72987     11.34023        -0.000827      0.000435     -0.000646
     -0.57740      9.79170      7.33070        -0.000456     -0.000020     -0.000828
      2.42043      8.42545     13.09731        -0.000490      0.000115      0.001063
      0.71020      4.63130      0.14653         0.000144      0.000217      0.000327
      3.60968      3.82680      2.27862        -0.000138     -0.000576     -0.000024
      3.95759      0.45881      0.28100        -0.000160     -0.000100     -0.000364
      7.12759      2.59465      0.20626         0.000895     -0.000853      0.000612
      5.75539      1.31450      3.56791         0.000158     -0.000321     -0.000516
      2.22909     11.93705      7.30804         0.000330     -0.000282     -0.000120
      0.06016      2.80210      2.99948        -0.000224      0.001713      0.001653
      5.62470      7.63490     11.04634         0.000027     -0.000027      0.000914
      5.54443     10.74538      9.28368        -0.000175      0.000009      0.000091
      2.74699      2.15061      5.28978         0.000330     -0.000843      0.000089
     -0.58187      9.62043     11.24995         0.000229     -0.000537      0.000552
      7.19118      5.51600      2.03798        -0.000559      0.000045     -0.000425
     -0.18476      6.21663     13.10617         0.000053     -0.000146      0.000051
      0.38804      5.27632      7.36905        -0.000161      0.000146      0.000017
      5.05627      2.20186      9.24157         0.000177     -0.000157     -0.000476
      4.22358      9.57731      4.36050        -0.000340      0.000084      0.000045
      0.05777     11.86905      7.35031        -0.000310     -0.000368      0.000223
      4.87760      8.67856      9.29242         0.000896      0.000110      0.000389
      4.40109      2.91494      4.12185         0.000148     -0.000202     -0.000311
     -0.36886      6.33035      5.44166         0.000033      0.000051     -0.000222
      5.86505      1.13410      7.34317        -0.000014     -0.000228      0.000059
      3.23247     10.76191      2.59493        -0.000038     -0.000069     -0.000281
      5.92573      1.10904     11.09208         0.000060     -0.000055     -0.000082
      5.67342      7.60598      7.38603         0.000093     -0.000154     -0.000117
      5.55201      4.52060      5.31720        -0.000273     -0.000130      0.000244
      2.56624      8.63660      9.27559        -0.000508      0.000242      0.000075
     -0.44345      6.39333      9.22834         0.000066     -0.000626     -0.000483
 -----------------------------------------------------------------------------------
    total drift:                                0.005557      0.006243      0.001535
```

Strain 3 reversed is ε₃ = −1%.

```
point 1
DAV:  13    -0.549164067235E+03    0.65453E-06   -0.57972E-06  2976   0.174E-02
   1 F= -.54916407E+03 E0= -.54916407E+03  d E =-.474960E-13
  in kB       1.22184     1.98090     6.79600    -0.99785    -0.15695     0.35163
  largest force 252.5 meV/Å
point 2
DAV:  11    -0.549198065799E+03    0.26225E-06   -0.49121E-06  3096   0.145E-02
   1 F= -.54919807E+03 E0= -.54919807E+03  d E =-.329981E-41
  in kB      -0.64370    -0.48993     0.49670    -0.05935    -0.16539     0.11265
  largest force 13.4 meV/Å
point 3
DAV:   8    -0.549198241769E+03    0.18254E-06   -0.11977E-05  3592   0.175E-02
   1 F= -.54919824E+03 E0= -.54919824E+03  d E =-.853685E-40
  in kB      -0.69717    -0.54029     0.41236    -0.04361    -0.14457     0.08259
  largest force 4.5 meV/Å
point 4
DAV:   8    -0.549198189265E+03   -0.13250E-05   -0.80126E-06  3256   0.155E-02
   1 F= -.54919819E+03 E0= -.54919819E+03  d E =-.308129E-39
  in kB      -0.69965    -0.54011     0.36184    -0.03580    -0.12070     0.07231
  largest force 8.3 meV/Å
point 5
DAV:  14    -0.549193502973E+03   -0.19318E-06   -0.33171E-06  2856   0.139E-02
   1 F= -.54919350E+03 E0= -.54919350E+03  d E =-.696460E-36
  in kB      -0.71181    -0.60068    -0.00744    -0.04839     0.00144    -0.02258
  largest force 42.8 meV/Å
point 6
DAV:  14    -0.549198103368E+03    0.54330E-07   -0.23739E-06  2720   0.143E-02
   1 F= -.54919810E+03 E0= -.54919810E+03  d E =-.190479E-38
  in kB      -0.66344    -0.50275     0.35884    -0.05697    -0.11068     0.07480
  largest force 7.4 meV/Å
point 7
DAV:  14    -0.549198063449E+03   -0.30006E-07   -0.99531E-07  2272   0.985E-03
   1 F= -.54919806E+03 E0= -.54919806E+03  d E =-.290709E-38
  in kB      -0.63930    -0.49065     0.37644    -0.06812    -0.11660     0.07421
  largest force 8.3 meV/Å
point 8
DAV:  14    -0.549198237973E+03   -0.49513E-08   -0.27534E-06  2752   0.151E-02
   1 F= -.54919824E+03 E0= -.54919824E+03  d E =-.720618E-12
  in kB      -0.70277    -0.54681     0.40239    -0.04095    -0.14297     0.08167
  largest force 4.4 meV/Å
point 9
DAV:  14    -0.549198280902E+03   -0.54875E-07   -0.36344E-07  2368   0.468E-03
   1 F= -.54919828E+03 E0= -.54919828E+03  d E =-.927458E-40
  in kB      -0.66917    -0.51636     0.41315    -0.03654    -0.14143     0.08840
  largest force 4.7 meV/Å
point 10
DAV:  14    -0.549198279257E+03   -0.37089E-07   -0.39884E-07  2344   0.567E-03
   1 F= -.54919828E+03 E0= -.54919828E+03  d E =-.258140E-39
  in kB      -0.68307    -0.52287     0.42136    -0.04088    -0.14246     0.08615
  largest force 3.8 meV/Å
point 11
DAV:  14    -0.549198279317E+03    0.50932E-09   -0.17739E-08  2224   0.133E-03
   1 F= -.54919828E+03 E0= -.54919828E+03  d E =-.489143E-39
  in kB      -0.68065    -0.52080     0.42360    -0.04087    -0.14299     0.08632
  largest force 1.5 meV/Å
```

The last point's cell, positions and forces are:

```
  volume of cell :     1722.29
      direct lattice vectors                 reciprocal lattice vectors
     9.283222700  0.001432300  0.002211200     0.107718638  0.004321464  0.008008724
    -0.519589000 12.959100600 -0.004104100    -0.000013787  0.077167797  0.007895018
    -1.005642600 -1.464897900 14.316507000    -0.000016641  0.000021454  0.069850467

 POSITION                                       TOTAL-FORCE (eV/Angst)
 -----------------------------------------------------------------------------------
      5.12077     11.19241      0.23706         0.000125      0.000564      0.000327
      5.31712      4.75581      0.09428        -0.000298      0.000853     -0.000091
      8.14141     10.07749      1.43946        -0.000033     -0.000173     -0.000110
     -1.02944      4.15211     12.61877        -0.000165      0.000113      0.000002
      2.34064     -0.15940     12.74516        -0.000005      0.000064      0.000151
      8.31090      3.81844      1.50224        -0.000110     -0.000125     -0.000306
     -1.33639     10.63733     12.63296        -0.000075     -0.000026      0.000116
      2.11119      6.32623     12.89146         0.000032      0.000068      0.000008
      6.17242      4.46479     12.65834         0.000359      0.000150     -0.000257
      2.81889      5.24821     11.25076        -0.000024      0.000283     -0.000875
     -0.29235      3.20692      7.21045        -0.000259      0.000377     -0.000156
      2.64055      1.94182     12.72113        -0.000462     -0.000510     -0.000881
      0.45838     11.14169      0.17104         0.000197     -0.000220      0.000101
      3.65719      6.95873      0.46013         0.000603     -0.000539     -0.000391
      5.31109     10.96647      5.52422        -0.000018      0.000179      0.000709
      6.91389      9.03486      0.05675         0.000114      0.000029      0.000364
      5.59717      8.10510      3.45619         0.000186      0.000019     -0.000028
      2.89580      2.11446      9.05553         0.000157     -0.000180     -0.000959
      2.56239      5.33104      7.25988        -0.000092      0.000022     -0.000117
      0.00186      8.90554      2.72873        -0.000499      0.000326      0.001185
      5.71565      4.27169      9.02598        -0.000225      0.000126     -0.000451
      2.60604      8.58943      5.34344         0.000185     -0.001198      0.000755
     -0.15312     -0.10334      8.96568         0.000147      0.000690     -0.000694
     -0.22922      3.15192     10.98731        -0.000401      0.000376     -0.000682
      7.02198     11.68291      2.25825         0.000137      0.000640      0.000127
      0.03864     -0.25772     12.80597        -0.000024     -0.000071      0.000364
      5.86612     10.94861     12.76488         0.000223     -0.000217      0.000189
     -0.19040     -0.09397      5.41242         0.000017      0.000017     -0.000763
      2.45104     11.73743     11.06346        -0.000316      0.000175     -0.000367
     -0.57695      9.78207      7.14052        -0.000266     -0.000679     -0.000007
      2.40898      8.42929     12.84048         0.000245     -0.000605      0.000244
      0.71411      4.62391      0.16696         0.000036     -0.000387     -0.000030
      3.58176      3.81044      2.21903        -0.000179     -0.000544      0.000184
      3.95955      0.46539      0.28670         0.000306      0.000543     -0.000245
      7.12617      2.59426      0.23032         0.000486     -0.000253      0.000486
      5.73569      1.29594      3.47935        -0.001248     -0.000374      0.000351
      2.23306     11.92276      7.14212         0.000787     -0.000173     -0.000599
      0.03335      2.83343      3.03768        -0.000571      0.000617      0.001239
      5.62949      7.62856     10.85971         0.000372     -0.000245     -0.000091
      5.54684     10.74360      9.10300         0.000452      0.000541      0.000392
      2.74347      2.13757      5.22860        -0.000299      0.000940      0.000433
     -0.58004      9.62130     10.98987        -0.000137      0.000212     -0.000205
      7.18753      5.54400      2.01054        -0.000062     -0.000298     -0.000387
     -0.18553      6.21769     12.85903         0.000184     -0.000210      0.000485
      0.39206      5.26769      7.20934         0.000091      0.000215      0.000169
      5.06445      2.20037      9.04950        -0.000305      0.000185      0.000087
      4.22305      9.56368      4.28752        -0.000206      0.000274      0.000445
      0.06168     11.85791      7.17295         0.000622     -0.000198     -0.000613
      4.88410      8.67582      9.10885         0.000091      0.000239      0.000105
      4.39204      2.89726      4.05191        -0.000858      0.000120     -0.000117
     -0.36058      6.32059      5.28293        -0.000024     -0.000343      0.000715
      5.89474      1.12216      7.16874         0.000266      0.000014      0.000069
      3.21498     10.75839      2.54096         0.000090      0.000176      0.000195
      5.92811      1.10972     10.90264         0.000195     -0.000221     -0.000481
      5.69322      7.59930      7.21122         0.000283     -0.000675      0.000095
      5.56256      4.50904      5.21828         0.000159     -0.000179      0.000644
      2.57396      8.62681      9.08226         0.000131     -0.000369     -0.000283
     -0.44932      6.39871      9.05549        -0.000116     -0.000137     -0.000546
 -----------------------------------------------------------------------------------
    total drift:                               -0.002421      0.000648     -0.000448
```

Strain 4 is ε₄ = 1.5%.

```
point 1
DAV:  13    -0.549170740966E+03    0.39705E-06   -0.64201E-06  3000   0.171E-02
   1 F= -.54917074E+03 E0= -.54917074E+03  d E =-.277690E-32
  in kB      -1.26906    -1.81136    -0.80153    -0.10051    -4.38972     1.42086
  largest force 340.2 meV/Å
point 2
DAV:   9    -0.549199866894E+03    0.94931E-06   -0.54757E-06  3952   0.181E-02
   1 F= -.54919987E+03 E0= -.54919987E+03  d E =-.225529E-38
  in kB      -1.17303    -1.04686    -0.76969     0.05017    -0.74452     0.08207
  largest force 11.7 meV/Å
point 3
DAV:   8    -0.549200085114E+03    0.88986E-06   -0.55952E-06  3288   0.139E-02
   1 F= -.54920009E+03 E0= -.54920009E+03  d E =-.136636E-37
  in kB      -1.16567    -1.10353    -0.90182     0.05106    -0.77860     0.08700
  largest force 10.2 meV/Å
point 4
DAV:   7    -0.549200146709E+03   -0.10340E-05   -0.98506E-06  3520   0.194E-02
   1 F= -.54920015E+03 E0= -.54920015E+03  d E =-.526567E-37
  in kB      -1.17474    -1.10817    -0.92617     0.04928    -0.81252     0.09480
  largest force 5.5 meV/Å
point 5
DAV:  14    -0.549200098920E+03   -0.20186E-06   -0.15957E-06  2368   0.119E-02
   1 F= -.54920010E+03 E0= -.54920010E+03  d E =-.199883E-36
  in kB      -1.14958    -1.09245    -0.91869     0.02656    -0.83293     0.10131
  largest force 8.1 meV/Å
point 6
DAV:  14    -0.549200164964E+03   -0.17625E-06   -0.14347E-06  2320   0.110E-02
   1 F= -.54920016E+03 E0= -.54920016E+03  d E =-.375260E-36
  in kB      -1.14527    -1.07883    -0.87222     0.03272    -0.81736     0.09696
  largest force 6.6 meV/Å
point 7
DAV:  14    -0.549200135837E+03    0.59081E-08   -0.65093E-07  2272   0.729E-03
   1 F= -.54920014E+03 E0= -.54920014E+03  d E =-.472434E-36
  in kB      -1.14403    -1.08075    -0.89140     0.03576    -0.79291     0.08850
  largest force 9.6 meV/Å
point 8
DAV:  14    -0.549200146580E+03   -0.63694E-07   -0.80913E-07  2272   0.837E-03
   1 F= -.54920015E+03 E0= -.54920015E+03  d E =-.483815E-36
  in kB      -1.14321    -1.08011    -0.88334     0.03065    -0.80498     0.09539
  largest force 6.2 meV/Å
point 9
DAV:  14    -0.549200164883E+03   -0.57731E-07   -0.46058E-07  2200   0.542E-03
   1 F= -.54920016E+03 E0= -.54920016E+03  d E =-.632214E-36
  in kB      -1.14075    -1.07836    -0.88373     0.03063    -0.80736     0.09180
  largest force 4.3 meV/Å
point 10
DAV:  14    -0.549200164950E+03    0.76288E-08   -0.12654E-08  2164   0.106E-03
   1 F= -.54920016E+03 E0= -.54920016E+03  d E =-.712581E-36
  in kB      -1.14208    -1.07933    -0.88499     0.03077    -0.80738     0.09200
  largest force 3.6 meV/Å
```

The last point's cell, positions and forces are:

```
  volume of cell :     1739.59
      direct lattice vectors                 reciprocal lattice vectors
     9.283222700  0.001449100  0.002244200     0.107718638  0.004262239  0.007896670
    -0.519589000 12.959069500  0.093047700    -0.000013787  0.077113514  0.007237716
    -1.005642600 -1.356439500 14.450131500    -0.000016641 -0.000497213  0.069155691

 POSITION                                       TOTAL-FORCE (eV/Angst)
 -----------------------------------------------------------------------------------
      5.12219     11.19023      0.30675        -0.000431     -0.000218     -0.000289
      5.31785      4.73006      0.11207        -0.000184     -0.003543      0.000582
      8.13820     10.08401      1.51958        -0.000179     -0.000120     -0.000833
     -1.02709      4.24864     12.77716         0.000038      0.000142     -0.000304
      2.34951     -0.06728     12.86790        -0.000072      0.000204     -0.000464
      8.30692      3.82221      1.53833         0.000100      0.000044     -0.000434
     -1.32849     10.72736     12.83122         0.000082      0.000067     -0.000289
      2.11874      6.41952     13.06016        -0.000012      0.000036     -0.000230
      6.17427      4.56100     12.81171         0.000202      0.000331     -0.000256
      2.82164      5.34847     11.41216         0.000456      0.000285      0.001550
     -0.29195      3.27040      7.34648        -0.000044     -0.000310     -0.000061
      2.65097      2.03392     12.84986         0.000186      0.000282      0.000918
      0.46243     11.12202      0.23718         0.000463     -0.000392     -0.000316
      3.66493      6.93411      0.49104        -0.000554      0.000985      0.000755
      5.30275     11.01784      5.62936        -0.000026     -0.000033     -0.000143
      6.91099      9.02999      0.14387         0.000703     -0.000221     -0.000110
      5.59521      8.11867      3.59263        -0.000069     -0.000468      0.000243
      2.89585      2.18137      9.17382        -0.000906     -0.000149      0.000194
      2.55571      5.40156      7.36893         0.000342     -0.000156      0.000363
     -0.00570      8.92249      2.82204         0.000491     -0.000471      0.000907
      5.71004      4.34305      9.13394         0.000089      0.000572     -0.000177
      2.60139      8.64766      5.47580        -0.000298      0.000041     -0.000132
     -0.14709     -0.04051      9.04877        -0.000442      0.000057     -0.000573
     -0.22838      3.24719     11.14544         0.000118      0.000144      0.000322
      7.02574     11.70177      2.32636        -0.000456     -0.000098     -0.000342
      0.04733     -0.16792     12.91395        -0.000118      0.000169      0.000109
      5.87367     11.04012     12.95816        -0.000099      0.000433      0.000489
     -0.20998     -0.03174      5.49337         0.000242     -0.000104     -0.000687
      2.46415     11.82395     11.28766        -0.000399      0.001099      0.000068
     -0.57914      9.84636      7.31704         0.000202     -0.000333      0.000397
      2.42188      8.52234     13.02779         0.000077      0.000405     -0.000995
      0.71216      4.61264      0.19441         0.000382      0.000347     -0.000037
      3.58858      3.81121      2.26679         0.000283      0.000659     -0.000516
      3.96363      0.45736      0.28178        -0.000092     -0.000957     -0.000087
      7.13443      2.58126      0.26901        -0.000314      0.000949     -0.000435
      5.73409      1.31954      3.56722         0.000069     -0.000462     -0.000050
      2.22799     11.98994      7.30558         0.000045      0.000189     -0.000185
      0.02947      2.85940      3.08763         0.000270     -0.000948     -0.000340
      5.63886      7.71555     11.02281        -0.000512     -0.000268      0.000278
      5.54393     10.81824      9.25575         0.000009      0.000203      0.000252
      2.73744      2.19386      5.30254        -0.000838      0.000363     -0.000597
     -0.57421      9.71090     11.18714        -0.000510      0.000582      0.000499
      7.17593      5.54651      2.03630         0.001026      0.000450     -0.000059
     -0.17950      6.31267     13.02074         0.000121      0.000333     -0.000310
      0.38496      5.33372      7.33370        -0.000526     -0.000391      0.001340
      5.06444      2.27001      9.15943        -0.000349      0.000295      0.000100
      4.22547      9.59410      4.40498         0.000711     -0.000122      0.000607
      0.05670     11.92322      7.34698        -0.000544      0.000165      0.000205
      4.88376      8.74956      9.26772         0.000062      0.000137     -0.000386
      4.39145      2.93052      4.11872         0.000463     -0.000025      0.000330
     -0.38611      6.37374      5.40695         0.000185      0.000154     -0.000479
      5.88441      1.18503      7.27648         0.000337     -0.000212     -0.000631
      3.22536     10.75570      2.63208        -0.000075      0.000140     -0.000200
      5.93775      1.19539     11.01788         0.000243     -0.000368      0.000662
      5.68027      7.66513      7.36783         0.000160     -0.000099     -0.000240
      5.54850      4.55821      5.27871         0.000113      0.000243     -0.000075
      2.57317      8.70151      9.25220        -0.000205     -0.000039     -0.000055
     -0.44473      6.46755      9.18404        -0.000015      0.000006      0.000146
 -----------------------------------------------------------------------------------
    total drift:                                0.007711     -0.000647      0.001077
```

Strain 4 reversed is ε₄ = −1.5%.

```
point 1
DAV:  13    -0.549171601994E+03    0.19182E-06   -0.60331E-06  3032   0.184E-02
   1 F= -.54917160E+03 E0= -.54917160E+03  d E =-.619487E-57
  in kB      -0.99761    -0.29088    -1.15126     0.05596     4.34623    -1.33240
  largest force 340.5 meV/Å
point 2
DAV:  11    -0.549200728025E+03   -0.79668E-07   -0.79007E-06  3224   0.158E-02
   1 F= -.54920073E+03 E0= -.54920073E+03  d E =-.686915E-45
  in kB      -1.09146    -0.94593    -1.10733    -0.11923     0.66141    -0.00210
  largest force 12.5 meV/Å
point 3
DAV:   8    -0.549200976404E+03    0.12779E-05   -0.26630E-06  3224   0.114E-02
   1 F= -.54920098E+03 E0= -.54920098E+03  d E =-.252414E-40
  in kB      -1.18264    -1.02460    -1.19170    -0.06069     0.69787     0.01521
  largest force 8.0 meV/Å
point 4
DAV:   8    -0.549200998275E+03   -0.11762E-05   -0.63687E-06  3240   0.129E-02
   1 F= -.54920100E+03 E0= -.54920100E+03  d E =-.641739E-38
  in kB      -1.23295    -1.07918    -1.21730    -0.03965     0.72565     0.00928
  largest force 7.7 meV/Å
point 5
DAV:  14    -0.549193857790E+03   -0.68803E-06   -0.33439E-06  2744   0.158E-02
   1 F= -.54919386E+03 E0= -.54919386E+03  d E =-.277319E-33
  in kB      -1.78327    -1.63153    -1.52521     0.16625     0.86469    -0.04931
  largest force 94.8 meV/Å
point 6
DAV:  14    -0.549200884564E+03    0.26767E-06   -0.27657E-06  2696   0.151E-02
   1 F= -.54920088E+03 E0= -.54920088E+03  d E =-.391513E-35
  in kB      -1.25709    -1.09325    -1.19853    -0.03489     0.72489     0.00902
  largest force 13.4 meV/Å
point 7
DAV:  14    -0.549200993675E+03    0.15309E-07   -0.55425E-07  2368   0.713E-03
   1 F= -.54920099E+03 E0= -.54920099E+03  d E =-.747904E-35
  in kB      -1.23806    -1.07301    -1.19332    -0.03727     0.72397     0.00960
  largest force 6.3 meV/Å
point 8
DAV:  14    -0.549201005661E+03   -0.42262E-07   -0.34464E-07  2200   0.484E-03
   1 F= -.54920101E+03 E0= -.54920101E+03  d E =-.104424E-34
  in kB      -1.24427    -1.07115    -1.19042    -0.03754     0.70479     0.01835
  largest force 3.9 meV/Å
point 9
DAV:  14    -0.549201040916E+03   -0.31825E-07   -0.31906E-07  2200   0.450E-03
   1 F= -.54920104E+03 E0= -.54920104E+03  d E =-.107328E-34
  in kB      -1.23056    -1.06175    -1.17948    -0.04623     0.69328     0.01644
  largest force 2.9 meV/Å
point 10
DAV:  14    -0.549201041029E+03   -0.28376E-09   -0.22553E-08  2176   0.146E-03
   1 F= -.54920104E+03 E0= -.54920104E+03  d E =-.129870E-34
  in kB      -1.22940    -1.06111    -1.17843    -0.04612     0.69336     0.01694
  largest force 2.4 meV/Å
```

The last point's cell, positions and forces are:

```
  volume of cell :     1739.59
      direct lattice vectors                 reciprocal lattice vectors
     9.283222700  0.001415500  0.002222800     0.107718638  0.004381175  0.007961496
    -0.519589000 12.959131700 -0.101338900    -0.000013786  0.077230761  0.008395299
    -1.005642600 -1.573356300 14.472104900    -0.000016641  0.000540125  0.069156013

 POSITION                                       TOTAL-FORCE (eV/Angst)
 -----------------------------------------------------------------------------------
      5.11948     11.21632      0.18073        -0.000000     -0.000347     -0.000486
      5.31772      4.76042      0.07903         0.000364     -0.001285     -0.001297
      8.14787     10.06018      1.35028         0.000233     -0.000360      0.000542
     -1.03695      4.05735     12.72699         0.000214     -0.000103      0.000073
      2.33283     -0.25725     12.89314         0.000308     -0.000060      0.000113
      8.32189      3.80155      1.45636         0.000247      0.000003      0.000454
     -1.34526     10.53687     12.69890         0.000191     -0.000224     -0.000043
      2.10982      6.23057     12.97306         0.000192      0.000010      0.000143
      6.16371      4.36262     12.77747         0.000336      0.000064     -0.000190
      2.81176      5.15782     11.32722        -0.000133     -0.000245      0.000619
     -0.29311      3.14656      7.23967        -0.000442     -0.000164     -0.000435
      2.63692      1.84375     12.85602        -0.000428     -0.000329     -0.000290
      0.45019     11.15463      0.08595        -0.000080     -0.000746     -0.000070
      3.65336      6.96704      0.38633         0.000360      0.000076     -0.000035
      5.32151     10.91554      5.50889         0.000011     -0.000206      0.000485
      6.90177      9.04973     -0.03950         0.000234      0.000096      0.000874
      5.58577      8.09032      3.40374        -0.000087      0.000430      0.000325
      2.88744      2.05216      9.13990         0.000126      0.000305      0.000050
      2.56610      5.26131      7.30035         0.000208      0.000273      0.000188
      0.01590      8.85642      2.60486        -0.001473      0.001866     -0.000345
      5.71488      4.20002      9.11227         0.000448      0.000019      0.000625
      2.61164      8.56290      5.30498         0.000053     -0.000308     -0.000169
     -0.15164     -0.16369      9.06334        -0.000037      0.000173      0.000131
     -0.23890      3.06014     11.09238         0.000215     -0.000043      0.000079
      7.03718     11.65017      2.21168         0.000326     -0.000135     -0.000965
      0.03049     -0.35640     12.95735         0.000227     -0.000516      0.000950
      5.85631     10.84487     12.82698         0.000174     -0.000187     -0.000061
     -0.18173     -0.16060      5.50496        -0.000156      0.000023     -0.000280
      2.44501     11.64162     11.11409        -0.000168     -0.000344      0.000452
     -0.57239      9.72158      7.15425        -0.000408     -0.000258     -0.000467
      2.41350      8.33318     12.92331        -0.000078     -0.000491      0.000204
      0.71007      4.64740      0.12506        -0.000128     -0.000305      0.000051
      3.59917      3.82595      2.23483         0.000356     -0.000587     -0.000358
      3.94560      0.47888      0.28434         0.000284      0.000057     -0.000218
      7.12787      2.60017      0.17138         0.000183      0.000048      0.000408
      5.75650      1.29217      3.47803        -0.001316      0.000246      0.000241
      2.23762     11.86380      7.14538         0.000124      0.000043     -0.000280
      0.06351      2.78588      2.95990        -0.001252      0.001472      0.000042
      5.61794      7.54596     10.88403        -0.000040      0.000457      0.000166
      5.54873     10.66767      9.13103         0.000272      0.000340      0.000428
      2.75467      2.09078      5.21999         0.000274      0.000771     -0.000667
     -0.58517      9.52553     11.05450         0.000223     -0.000013      0.000217
      7.19188      5.50803      2.01320        -0.000095     -0.000221     -0.000848
     -0.18916      6.12400     12.94599         0.000258     -0.000492      0.001089
      0.39577      5.20592      7.24207        -0.000386      0.000827     -0.000983
      5.05661      2.13062      9.12823         0.000331      0.000063     -0.000330
      4.21902      9.54974      4.24504        -0.000100      0.000159     -0.000592
      0.06607     11.79774      7.17501         0.000320     -0.000145      0.000428
      4.87945      8.60165      9.13425         0.000120      0.001052      0.000383
      4.40018      2.88076      4.05698         0.000145     -0.000146     -0.000199
     -0.34403      6.27022      5.31424        -0.000050      0.000043     -0.000303
      5.87971      1.06906      7.23409        -0.000087      0.000255      0.000161
      3.22002     10.77886      2.51382        -0.000145      0.000041     -0.000636
      5.91328      1.02464     10.97651         0.000024      0.000085      0.000023
      5.68730      7.53813      7.22926        -0.000023     -0.000197      0.000335
      5.56646      4.46720      5.26038        -0.000358     -0.000445     -0.000113
      2.56850      8.55887      9.10648         0.000011     -0.000091      0.000403
     -0.44789      6.32070      9.09637         0.000076     -0.000305     -0.000019
 -----------------------------------------------------------------------------------
    total drift:                               -0.000818      0.001352      0.000980
```

Strain 5 is ε₅ = 1.5%.

```
point 1
DAV:  13    -0.549180131430E+03    0.53745E-06   -0.40233E-06  2768   0.171E-02
   1 F= -.54918013E+03 E0= -.54918013E+03  d E =-.820705E-13
  in kB      -0.88985    -1.12054    -1.46801    -0.17017     1.34676    -3.29038
  largest force 319.5 meV/Å
point 2
DAV:  11    -0.549202360380E+03   -0.39559E-07   -0.30051E-06  2880   0.141E-02
   1 F= -.54920236E+03 E0= -.54920236E+03  d E =-.131918E-42
  in kB      -1.07482    -1.06887    -1.06288    -0.00316     0.01123    -0.53216
  largest force 11.8 meV/Å
point 3
DAV:   7    -0.549202549159E+03   -0.95515E-06   -0.19263E-05  4296   0.317E-02
   1 F= -.54920255E+03 E0= -.54920255E+03  d E =-.480050E-39
  in kB      -1.15260    -1.10667    -1.10379    -0.03073     0.00217    -0.55297
  largest force 9.0 meV/Å
point 4
DAV:   8    -0.549202399342E+03    0.17781E-05   -0.68718E-06  3656   0.167E-02
   1 F= -.54920240E+03 E0= -.54920240E+03  d E =-.175761E-37
  in kB      -1.23578    -1.14665    -1.11939    -0.07084    -0.00125    -0.54314
  largest force 10.8 meV/Å
point 5
DAV:  14    -0.549202627946E+03   -0.73582E-07   -0.56690E-07  2296   0.631E-03
   1 F= -.54920263E+03 E0= -.54920263E+03  d E =-.509359E-37
  in kB      -1.17914    -1.11975    -1.10973    -0.03684     0.01369    -0.53902
  largest force 5.4 meV/Å
point 6
DAV:  14    -0.549202613418E+03   -0.24775E-07   -0.23052E-07  2248   0.404E-03
   1 F= -.54920261E+03 E0= -.54920261E+03  d E =-.118226E-36
  in kB      -1.17091    -1.11642    -1.10043    -0.03929     0.00753    -0.51984
  largest force 5.1 meV/Å
point 7
DAV:  14    -0.549202644376E+03   -0.19751E-07   -0.35784E-07  2200   0.419E-03
   1 F= -.54920264E+03 E0= -.54920264E+03  d E =-.238850E-36
  in kB      -1.17496    -1.11938    -1.10086    -0.04131     0.00299    -0.51680
  largest force 3.1 meV/Å
point 8
DAV:  14    -0.549201717767E+03    0.75514E-07   -0.12677E-06  2440   0.112E-02
   1 F= -.54920172E+03 E0= -.54920172E+03  d E =-.146083E-36
  in kB      -1.16153    -1.12449    -1.12660    -0.05909    -0.02755    -0.51233
  largest force 22.7 meV/Å
point 9
DAV:  14    -0.549202643035E+03    0.10244E-06   -0.26802E-06  2704   0.154E-02
   1 F= -.54920264E+03 E0= -.54920264E+03  d E =-.170347E-49
  in kB      -1.17995    -1.12561    -1.10900    -0.03868     0.00447    -0.51838
  largest force 2.6 meV/Å
point 10
DAV:  14    -0.549202660470E+03    0.50281E-07   -0.37590E-07  2392   0.541E-03
   1 F= -.54920266E+03 E0= -.54920266E+03  d E =-.840724E-41
  in kB      -1.15835    -1.11336    -1.11252    -0.03042     0.00237    -0.52224
  largest force 4.0 meV/Å
point 11
DAV:  14    -0.549202660565E+03   -0.19645E-08   -0.15223E-08  2344   0.954E-04
   1 F= -.54920266E+03 E0= -.54920266E+03  d E =-.114514E-38
  in kB      -1.15772    -1.11285    -1.11143    -0.03051     0.00271    -0.52254
  largest force 3.8 meV/Å
```

The last point's cell, positions and forces are:

```
  volume of cell :     1739.59
      direct lattice vectors                 reciprocal lattice vectors
     9.283239500  0.001432300  0.071857700     0.107665228  0.004321464  0.007121147
    -0.519620100 12.959100600 -0.008042500    -0.000072411  0.077167797  0.007816611
    -0.897184200 -1.464897900 14.453575900    -0.000535311  0.000021454  0.069155977

 POSITION                                       TOTAL-FORCE (eV/Angst)
 -----------------------------------------------------------------------------------
      5.11770     11.19377      0.29024        -0.002302     -0.002800      0.001026
      5.31780      4.75594      0.14213        -0.000779      0.002201      0.001583
      8.14073     10.06427      1.49351         0.000280      0.000162      0.000008
     -0.91950      4.15467     12.73923        -0.000091      0.000050      0.000005
      2.44841     -0.15939     12.90386         0.000298     -0.000151      0.000018
      8.31309      3.80855      1.55353         0.000039      0.000160     -0.000049
     -1.23161     10.63877     12.75978         0.000001     -0.000163      0.000056
      2.22083      6.32830     13.03654         0.000085     -0.000044      0.000160
      6.28104      4.46363     12.83417         0.000690     -0.000397     -0.000003
      2.92783      5.25334     11.39384         0.000143      0.000106     -0.000232
     -0.22816      3.20028      7.31820         0.000024      0.000049     -0.000131
      2.75560      1.94139     12.88705         0.000017     -0.000727     -0.000154
      0.45380     11.14350      0.16336         0.000342     -0.000080     -0.000569
      3.64784      6.95550      0.46966        -0.000332      0.000736     -0.000501
      5.34981     10.95505      5.60118         0.000502      0.000408      0.000526
      6.91406      9.03781      0.09670         0.000375      0.000057     -0.000029
      5.58302      8.10684      3.50951         0.000044     -0.000624      0.000263
      2.96956      2.10972      9.19672         0.000317      0.000175     -0.000543
      2.61885      5.33314      7.36045        -0.000251     -0.000171     -0.000149
      0.00108      8.88124      2.70448        -0.000152      0.000186     -0.000059
      5.78284      4.27220      9.14982         0.000093     -0.000059     -0.000077
      2.63322      8.60479      5.43686        -0.000304     -0.000514      0.000721
     -0.09008     -0.10207      9.05474         0.000045      0.000461      0.000472
     -0.11555      3.15294     11.11045        -0.000248      0.000464     -0.000070
      7.02131     11.66416      2.32556         0.000356      0.000016      0.000027
      0.14516     -0.25694     12.94591         0.000059      0.000269     -0.001040
      5.96968     10.95072     12.94466         0.000576     -0.000027      0.000331
     -0.13892     -0.11821      5.49382        -0.000507      0.000661     -0.000018
      2.55781     11.73863     11.21705        -0.000123      0.000624     -0.000008
     -0.50447      9.77451      7.24528        -0.000330     -0.000824     -0.000057
      2.52600      8.43099     13.00093        -0.000029     -0.000542     -0.000241
      0.71298      4.62944      0.15432        -0.000098     -0.000300     -0.000181
      3.59555      3.83618      2.29156         0.000254     -0.000668      0.000936
      3.94788      0.46369      0.31234        -0.000628      0.000642     -0.000685
      7.12844      2.59664      0.26854         0.000522      0.000330      0.000371
      5.73298      1.29879      3.54685        -0.000052      0.000740      0.000406
      2.29229     11.93256      7.23016         0.000786      0.000424     -0.000103
      0.03960      2.81135      3.00997        -0.000375      0.000436      0.000243
      5.71479      7.63810     10.98438        -0.000383     -0.000071     -0.000875
      5.62266     10.74350      9.22493         0.000002      0.000117     -0.000480
      2.75682      2.16050      5.30299         0.000224      0.000005     -0.000016
     -0.47684      9.62272     11.11594        -0.000413      0.000175     -0.000121
      7.18864      5.52947      2.07698         0.000371     -0.000512     -0.000268
     -0.07658      6.22067     12.98393         0.000123     -0.000224     -0.000680
      0.44915      5.26333      7.29848         0.000361     -0.000069     -0.000025
      5.13806      2.19876      9.17525        -0.000228      0.000149     -0.000386
      4.23410      9.57957      4.35764         0.000301      0.000104      0.001642
      0.12140     11.85431      7.25996         0.000257      0.000082     -0.000027
      4.95824      8.67610      9.23183        -0.000543     -0.000139     -0.000707
      4.40501      2.91290      4.12087         0.000067      0.000063      0.000471
     -0.30229      6.29346      5.35669         0.000024     -0.000102      0.000461
      5.94507      1.12464      7.28075        -0.000259      0.000049      0.000305
      3.21308     10.78919      2.62652         0.000534     -0.000056     -0.000125
      6.02181      1.11783     11.02596         0.000176     -0.000200     -0.001331
      5.74924      7.59958      7.32590         0.000006     -0.000163      0.000324
      5.59291      4.50318      5.30002        -0.000328     -0.000033      0.000405
      2.64729      8.62851      9.21454         0.000434     -0.000279     -0.000367
     -0.39164      6.40169      9.14017         0.000030     -0.000159     -0.000451
 -----------------------------------------------------------------------------------
    total drift:                                0.002764      0.002727      0.008916
```

Strain 5 reversed is ε₅ = −1.5%.

```
point 1
DAV:  13    -0.549179365041E+03   -0.42503E-07   -0.87955E-06  3296   0.178E-02
   1 F= -.54917937E+03 E0= -.54917937E+03  d E =-.111905E-10
  in kB      -1.36635    -1.02297    -0.56557     0.15012    -1.40697     3.37003
  largest force 317.3 meV/Å
point 2
DAV:  11    -0.549201413891E+03    0.45852E-06   -0.29209E-06  2840   0.154E-02
   1 F= -.54920141E+03 E0= -.54920141E+03  d E =-.178593E-41
  in kB      -1.11172    -1.05505    -0.90691    -0.02472    -0.08250     0.61339
  largest force 10.4 meV/Å
point 3
DAV:   8    -0.549201508682E+03    0.22120E-05   -0.40231E-06  3400   0.145E-02
   1 F= -.54920151E+03 E0= -.54920151E+03  d E =-.273573E-40
  in kB      -1.09844    -1.10248    -0.99577    -0.00048    -0.05880     0.65923
  largest force 11.4 meV/Å
point 4
DAV:   7    -0.549201655682E+03   -0.16477E-05   -0.17872E-05  4528   0.246E-02
   1 F= -.54920166E+03 E0= -.54920166E+03  d E =-.331901E-39
  in kB      -1.13882    -1.09583    -1.00988     0.00765    -0.07604     0.66163
  largest force 4.2 meV/Å
point 5
DAV:  14    -0.549201222456E+03   -0.95599E-07   -0.72466E-07  2368   0.806E-03
   1 F= -.54920122E+03 E0= -.54920122E+03  d E =-.343375E-37
  in kB      -1.17428    -1.08004    -1.04798     0.01168    -0.10567     0.59790
  largest force 12.9 meV/Å
point 6
DAV:  14    -0.549201694859E+03   -0.73465E-07   -0.53338E-07  2368   0.651E-03
   1 F= -.54920169E+03 E0= -.54920169E+03  d E =-.247433E-37
  in kB      -1.11660    -1.07270    -0.99141     0.00026    -0.08088     0.62866
  largest force 4.0 meV/Å
point 7
DAV:  14    -0.549201685592E+03   -0.47501E-07   -0.44050E-07  2200   0.513E-03
   1 F= -.54920169E+03 E0= -.54920169E+03  d E =-.627292E-37
  in kB      -1.10457    -1.05889    -0.98447    -0.00120    -0.07248     0.60508
  largest force 4.6 meV/Å
point 8
DAV:  14    -0.549201705264E+03   -0.37035E-07   -0.39790E-07  2176   0.533E-03
   1 F= -.54920171E+03 E0= -.54920171E+03  d E =-.937952E-37
  in kB      -1.10615    -1.06559    -0.98706    -0.00176    -0.07226     0.61733
  largest force 1.6 meV/Å
point 9
DAV:  14    -0.549201705464E+03   -0.77853E-08   -0.29769E-08  2176   0.182E-03
   1 F= -.54920171E+03 E0= -.54920171E+03  d E =-.176637E-36
  in kB      -1.10689    -1.06673    -0.98842    -0.00220    -0.07198     0.61787
  largest force 1.6 meV/Å
```

The last point's cell, positions and forces are:

```
  volume of cell :     1739.59
      direct lattice vectors                 reciprocal lattice vectors
     9.283205900  0.001432300 -0.067390700     0.107784166  0.004321464  0.008737018
    -0.519557900 12.959100600 -0.000248700     0.000044836  0.077167797  0.007816404
    -1.114101000 -1.464897900 14.468660500     0.000502027  0.000021455  0.069155727

 POSITION                                       TOTAL-FORCE (eV/Angst)
 -----------------------------------------------------------------------------------
      5.12354     11.19504      0.18606         0.000078      0.000258     -0.000266
      5.31338      4.75484      0.04841         0.000264     -0.000374      0.000062
      8.14254     10.07995      1.37884        -0.000014      0.000004      0.000027
     -1.14419      4.14811     12.76119         0.000030      0.000056      0.000080
      2.23816     -0.16898     12.86141         0.000053     -0.000040      0.000102
      8.31040      3.82267      1.44020        -0.000033     -0.000123     -0.000082
     -1.44141     10.62523     12.77318        -0.000028      0.000098      0.000039
      2.00344      6.32136     13.00150         0.000082      0.000130      0.000051
      6.05768      4.45883     12.74720         0.000133      0.000027     -0.000179
      2.71002      5.24344     11.36003         0.000539      0.000203      0.000016
     -0.35621      3.21980      7.26887        -0.000555     -0.000082     -0.000585
      2.53558      1.93254     12.82491        -0.000025      0.000064      0.000044
      0.45865     11.12627      0.16005         0.000286     -0.000247     -0.000258
      3.66174      6.95744      0.41944        -0.000015     -0.000228      0.000154
      5.27375     10.98008      5.53423         0.000316     -0.000249     -0.000339
      6.90279      9.03188      0.01065         0.000218     -0.000162     -0.000079
      5.60062      8.09882      3.49101         0.001005     -0.000156      0.000937
      2.81680      2.12180      9.11921         0.000038     -0.000002      0.000150
      2.50508      5.33170      7.31111        -0.000099      0.000210     -0.000462
      0.00197      8.90684      2.73762         0.000258     -0.000464     -0.000390
      5.64394      4.26935      9.09470        -0.000531     -0.000078      0.000375
      2.58385      8.60258      5.34568         0.000198     -0.000557      0.000118
     -0.20656     -0.10070      9.05275        -0.000151      0.000035     -0.000252
     -0.34713      3.15300     11.12475         0.000327     -0.000410     -0.000031
      7.03371     11.69142      2.20155         0.000254      0.000397      0.000145
     -0.06372     -0.26974     12.93449         0.000062      0.000014      0.000125
      5.76155     10.93660     12.84453         0.000137     -0.000005     -0.000036
     -0.25295     -0.07357      5.49842        -0.000118     -0.000067      0.000007
      2.35138     11.72637     11.18513        -0.000096      0.000156      0.000001
     -0.64508      9.79505      7.22286        -0.000159      0.000007      0.000097
      2.30444      8.42368     12.94137         0.000159      0.000180     -0.000063
      0.70801      4.62540      0.16066         0.000071     -0.000288     -0.000194
      3.59222      3.79823      2.20456         0.000279      0.000244     -0.000673
      3.96834      0.46290      0.25418         0.000056     -0.000004     -0.000099
      7.12257      2.59331      0.17574         0.000169     -0.000301      0.000168
      5.74684      1.30401      3.50148         0.000476     -0.000201      0.000414
      2.17371     11.92425      7.21389        -0.000274      0.000217      0.000084
      0.04290      2.84263      3.04160        -0.000053     -0.000611      0.000079
      5.54192      7.62414     10.92496        -0.000519     -0.000022      0.000180
      5.47290     10.74221      9.16073        -0.000474      0.000224      0.000163
      2.73062      2.13154      5.22011        -0.000308     -0.000418      0.000521
     -0.68360      9.61691     11.12562         0.000181      0.000011      0.000171
      7.18376      5.54190      1.96415        -0.000016      0.000102      0.000034
     -0.29467      6.21395     12.98265         0.000058      0.000225     -0.000028
      0.33368      5.27889      7.27839         0.000091      0.000185     -0.000083
      4.98601      2.19986      9.11319        -0.000398      0.000360      0.000195
      4.21217      9.56191      4.29168        -0.001528      0.000524     -0.000085
      0.00192     11.86863      7.25658         0.000204      0.000038     -0.000012
      4.80792      8.67489      9.17041        -0.000168      0.000289      0.000078
      4.38371      2.89747      4.05218        -0.000795      0.000542      0.000098
     -0.42448      6.35420      5.36567         0.000414     -0.001070      0.000197
      5.82117      1.12705      7.23051        -0.000044     -0.000047     -0.000579
      3.23340     10.73566      2.51427        -0.000544      0.000604      0.000013
      5.83163      1.10054     10.96994         0.000192      0.000355     -0.000347
      5.62222      7.60055      7.27352        -0.000218     -0.000011     -0.000408
      5.52432      4.52175      5.23145         0.000513     -0.000115     -0.000032
      2.49727      8.63233      9.14263         0.000347      0.000155      0.000580
     -0.49808      6.38788      9.14246        -0.000326      0.000417      0.000056
 -----------------------------------------------------------------------------------
    total drift:                                0.001224      0.004260     -0.002531
```

Strain 6 is ε₆ = 1.5%.

```
point 1
DAV:  13    -0.549178545179E+03   -0.14286E-07   -0.10341E-05  3344   0.171E-02
   1 F= -.54917855E+03 E0= -.54917855E+03  d E =-.122280E-10
  in kB      -1.15637    -1.57058     0.39604    -3.44982    -0.08882    -0.12820
  largest force 361.1 meV/Å
point 2
DAV:  11    -0.549199653311E+03    0.73326E-06   -0.69373E-06  3320   0.164E-02
   1 F= -.54919965E+03 E0= -.54919965E+03  d E =-.170517E-41
  in kB      -1.34384    -1.00045    -0.97226    -0.78340     0.06653     0.05002
  largest force 9.4 meV/Å
point 3
DAV:   8    -0.549199848003E+03    0.22924E-06   -0.29226E-06  3144   0.130E-02
   1 F= -.54919985E+03 E0= -.54919985E+03  d E =-.116846E-37
  in kB      -1.39579    -1.10506    -0.98745    -0.82064     0.03572     0.03819
  largest force 9.9 meV/Å
point 4
DAV:  11    -0.549199192816E+03    0.14453E-06   -0.77767E-06  3344   0.140E-02
   1 F= -.54919919E+03 E0= -.54919919E+03  d E =-.143479E-34
  in kB      -1.51960    -1.31475    -1.06649    -0.84724    -0.01441    -0.00742
  largest force 18.7 meV/Å
point 5
DAV:  14    -0.549199964659E+03   -0.62566E-07   -0.96649E-07  2392   0.755E-03
   1 F= -.54919996E+03 E0= -.54919996E+03  d E =-.366854E-35
  in kB      -1.41146    -1.14779    -0.98792    -0.83756     0.02395     0.02727
  largest force 6.4 meV/Å
point 6
DAV:  14    -0.549199887994E+03   -0.91488E-07   -0.55533E-07  2416   0.833E-03
   1 F= -.54919989E+03 E0= -.54919989E+03  d E =-.588073E-35
  in kB      -1.43645    -1.16970    -0.96799    -0.83132     0.00882     0.00376
  largest force 17.6 meV/Å
point 7
DAV:  14    -0.549200044143E+03   -0.19842E-06   -0.94661E-07  2296   0.755E-03
   1 F= -.54920004E+03 E0= -.54920004E+03  d E =-.410231E-35
  in kB      -1.41874    -1.13354    -0.96787    -0.81348     0.02185     0.01813
  largest force 3.8 meV/Å
point 8
DAV:  14    -0.549200003764E+03   -0.96945E-07   -0.10321E-06  2320   0.801E-03
   1 F= -.54920000E+03 E0= -.54920000E+03  d E =-.417943E-35
  in kB      -1.43634    -1.11971    -0.96193    -0.78185     0.02138     0.01024
  largest force 8.5 meV/Å
point 9
DAV:  14    -0.549200042990E+03    0.65978E-07   -0.25540E-06  2728   0.155E-02
   1 F= -.54920004E+03 E0= -.54920004E+03  d E =-.299572E-12
  in kB      -1.43034    -1.14613    -0.98270    -0.81073     0.02347     0.01709
  largest force 3.3 meV/Å
point 10
DAV:  14    -0.549200061203E+03   -0.23851E-07   -0.24062E-07  2368   0.391E-03
   1 F= -.54920006E+03 E0= -.54920006E+03  d E =-.826692E-45
  in kB      -1.41133    -1.12211    -0.97346    -0.80040     0.02105     0.02002
  largest force 4.9 meV/Å
point 11
DAV:  14    -0.549200061308E+03    0.17644E-08   -0.15038E-08  2368   0.127E-03
   1 F= -.54920006E+03 E0= -.54920006E+03  d E =-.206294E-38
  in kB      -1.41158    -1.12256    -0.97463    -0.79971     0.02140     0.01985
  largest force 4.9 meV/Å
```

The last point's cell, positions and forces are:

```
  volume of cell :     1739.59
      direct lattice vectors                 reciprocal lattice vectors
     9.283233400  0.071056500  0.002233500     0.107692285  0.003513772  0.007928637
    -0.422395700 12.955203700 -0.004145600    -0.000592579  0.077172241  0.007816068
    -1.016629300 -1.472440200 14.461118200    -0.000016803  0.000021580  0.069151962

 POSITION                                       TOTAL-FORCE (eV/Angst)
 -----------------------------------------------------------------------------------
      5.20243     11.22444      0.23193        -0.002313     -0.002020     -0.001425
      5.35329      4.76333      0.07540         0.001610      0.001251      0.004440
      8.23129     10.11278      1.42462         0.000059      0.000052     -0.000164
     -1.00306      4.15002     12.75316         0.000105      0.000033     -0.000020
      2.32645     -0.15251     12.88642         0.000084     -0.000107      0.000091
      8.35187      3.86863      1.49402        -0.000014      0.000178     -0.000138
     -1.26219     10.62880     12.76796         0.000075     -0.000131      0.000045
      2.15053      6.33051     13.02233         0.000259      0.000108      0.000191
      6.19671      4.51733     12.79854         0.000918     -0.000226     -0.000045
      2.85592      5.25901     11.37614        -0.000122      0.000208      0.000010
     -0.25765      3.22386      7.28479        -0.000283     -0.000032      0.000047
      2.63890      1.94697     12.85766        -0.000133     -0.000744     -0.000190
      0.53715     11.13676      0.16262         0.000348     -0.000196     -0.000522
      3.70507      6.96820      0.44639        -0.000395      0.000756     -0.000524
      5.38179     11.01024      5.57249         0.000057      0.000446      0.000501
      6.99362      9.08447      0.03943         0.000288     -0.000041      0.000097
      5.67258      8.15370      3.49900        -0.000038     -0.000404      0.000108
      2.90664      2.15189      9.15908        -0.000017     -0.000059     -0.000124
      2.59959      5.35365      7.32358        -0.000149      0.000185     -0.000426
      0.10745      8.85104      2.68182        -0.000014     -0.000265     -0.000423
      5.73179      4.31444      9.12589         0.000250      0.000029     -0.000019
      2.68202      8.63344      5.38610        -0.000276     -0.000298      0.000293
     -0.16297     -0.08769      9.05928        -0.000496      0.000271      0.000505
     -0.21283      3.15427     11.11385        -0.000138      0.000402      0.000104
      7.10993     11.70004      2.27529         0.000304     -0.000318     -0.000236
      0.02337     -0.26272     12.94301         0.000157      0.000273     -0.000530
      5.93849     10.99735     12.90097         0.000657     -0.000064      0.000139
     -0.20046     -0.07682      5.49814        -0.000395      0.000293     -0.000175
      2.53990     11.74083     11.20677        -0.000252      0.000715      0.000485
     -0.49751      9.79964      7.23455        -0.000433     -0.000725     -0.000197
      2.46528      8.43156     12.98027        -0.000068     -0.000662     -0.000259
      0.74621      4.63522      0.16273        -0.000111     -0.000133     -0.000346
      3.62918      3.84960      2.24873         0.000381     -0.000854      0.000897
      3.95303      0.49323      0.29164        -0.000536      0.000580     -0.000806
      7.17978      2.63495      0.21746         0.000529      0.000438      0.000351
      5.78829      1.34993      3.52511        -0.000324      0.000859      0.000180
      2.31728     11.94605      7.23484         0.000486      0.000291     -0.000087
      0.09059      2.81681      3.02069        -0.000586      0.000519     -0.000063
      5.69103      7.67138     10.95723        -0.000314     -0.000230     -0.000468
      5.60016     10.78209      9.19686         0.000086      0.000415     -0.000311
      2.78418      2.16965      5.25951         0.000327      0.000009     -0.000322
     -0.51062      9.62251     11.11655        -0.000403      0.000422      0.000223
      7.20312      5.57172      2.01816         0.000505     -0.000376     -0.000304
     -0.14881      6.21497     12.98339         0.000161     -0.000179     -0.000352
      0.42918      5.28443      7.28161         0.000032     -0.000053     -0.000026
      5.07515      2.24445      9.14849        -0.000294      0.000472     -0.000369
      4.29613      9.61195      4.32738         0.000033      0.000207      0.001613
      0.14597     11.87463      7.26288         0.000441     -0.000239     -0.000235
      4.94135      8.71262      9.20359        -0.000425      0.000232     -0.000505
      4.43178      2.94374      4.08861        -0.000096     -0.000077      0.000389
     -0.32977      6.34072      5.35774         0.000223     -0.000137      0.000420
      5.89974      1.17007      7.26235         0.000031      0.000132      0.000049
      3.29589     10.80558      2.57503         0.000211     -0.000275     -0.000147
      5.93354      1.15701     11.00695        -0.000024      0.000135     -0.000495
      5.74769      7.64469      7.29985         0.000136     -0.000271      0.000137
      5.58918      4.55695      5.26780        -0.000248     -0.000196     -0.000108
      2.63108      8.64691      9.18157         0.000262     -0.000309     -0.000413
     -0.39767      6.40139      9.14236        -0.000118     -0.000287     -0.000545
 -----------------------------------------------------------------------------------
    total drift:                                0.008030      0.001712      0.000258
```

Strain 6 reversed is ε₆ = −1.5%.

```
point 1
DAV:  13    -0.549178426159E+03    0.24832E-06   -0.46644E-06  2824   0.190E-02
   1 F= -.54917843E+03 E0= -.54917843E+03  d E =-.107760E-44
  in kB      -1.08135    -0.53500    -2.47451     3.46376     0.06695     0.19248
  largest force 359.7 meV/Å
point 2
DAV:  11    -0.549199517318E+03   -0.20025E-06   -0.67844E-06  3320   0.149E-02
   1 F= -.54919952E+03 E0= -.54919952E+03  d E =-.711017E-40
  in kB      -0.84805    -1.03175    -1.05936     0.81374    -0.11077     0.01456
  largest force 14.2 meV/Å
point 3
DAV:   8    -0.549199859874E+03   -0.17477E-05   -0.81726E-06  3936   0.154E-02
   1 F= -.54919986E+03 E0= -.54919986E+03  d E =-.235187E-38
  in kB      -0.86094    -1.07453    -1.11471     0.81343    -0.06436     0.04766
  largest force 10.7 meV/Å
point 4
DAV:  11    -0.549198529135E+03   -0.89137E-06   -0.19514E-05  3792   0.179E-02
   1 F= -.54919853E+03 E0= -.54919853E+03  d E =-.613374E-37
  in kB      -0.86399    -1.15506    -1.25026     0.82704     0.02169     0.11866
  largest force 21.5 meV/Å
point 5
DAV:  14    -0.549199916870E+03   -0.14685E-06   -0.17311E-06  2488   0.134E-02
   1 F= -.54919992E+03 E0= -.54919992E+03  d E =-.222065E-36
  in kB      -0.84612    -1.07365    -1.14755     0.84219    -0.05222     0.06258
  largest force 12.7 meV/Å
point 6
DAV:  14    -0.549199902452E+03   -0.88465E-07   -0.10469E-06  2368   0.920E-03
   1 F= -.54919990E+03 E0= -.54919990E+03  d E =-.123335E-35
  in kB      -0.85885    -1.08978    -1.21209     0.85802    -0.06820     0.05595
  largest force 14.1 meV/Å
point 7
DAV:  14    -0.549200017910E+03   -0.25670E-07   -0.62909E-07  2368   0.556E-03
   1 F= -.54920002E+03 E0= -.54920002E+03  d E =-.244914E-35
  in kB      -0.83575    -1.06144    -1.14825     0.83618    -0.07224     0.05101
  largest force 4.3 meV/Å
point 8
DAV:  14    -0.549200024466E+03   -0.16604E-07   -0.33748E-07  2200   0.582E-03
   1 F= -.54920002E+03 E0= -.54920002E+03  d E =-.363764E-35
  in kB      -0.81512    -1.04837    -1.12947     0.82582    -0.06206     0.04415
  largest force 4.9 meV/Å
point 9
DAV:  14    -0.549200042306E+03   -0.19969E-07   -0.19779E-07  2176   0.367E-03
   1 F= -.54920004E+03 E0= -.54920004E+03  d E =-.466649E-35
  in kB      -0.81787    -1.05343    -1.13723     0.83154    -0.06366     0.04702
  largest force 2.8 meV/Å
point 10
DAV:  14    -0.549200042421E+03    0.11678E-08   -0.11456E-08  2176   0.111E-03
   1 F= -.54920004E+03 E0= -.54920004E+03  d E =-.606600E-35
  in kB      -0.81901    -1.05457    -1.13763     0.83131    -0.06408     0.04699
  largest force 2.8 meV/Å
```

The last point's cell, positions and forces are:

```
  volume of cell :     1739.59
      direct lattice vectors                 reciprocal lattice vectors
     9.283212000 -0.068191900  0.002233500     0.107757109  0.005129643  0.007928637
    -0.616782300 12.962997500 -0.004145600     0.000565004  0.077172034  0.007816068
    -0.994655900 -1.457355600 14.461118200    -0.000016481  0.000021331  0.069151962

 POSITION                                       TOTAL-FORCE (eV/Angst)
 -----------------------------------------------------------------------------------
      5.03946     11.16942      0.24257         0.000163      0.002382     -0.001482
      5.28472      4.72494      0.11113        -0.001501     -0.000414     -0.000408
      8.05294     10.03449      1.45064         0.000267     -0.000334      0.000030
     -1.06016      4.15114     12.74896         0.000217      0.000115      0.000041
      2.35871     -0.17661     12.87499        -0.000011     -0.000072      0.000008
      8.27687      3.76070      1.50413        -0.000084     -0.000107     -0.000556
     -1.41041     10.63283     12.76427         0.000222      0.000039     -0.000008
      2.07828      6.31386     13.01047        -0.000138     -0.000030     -0.000024
      6.14244      4.40384     12.78686        -0.000138      0.000028      0.000114
      2.77913      5.23935     11.36497         0.000051     -0.000180      0.000163
     -0.32922      3.19807      7.29737        -0.000024      0.000408      0.000140
      2.65080      1.92631     12.84936        -0.000285     -0.000153     -0.000507
      0.37605     11.13309      0.16104        -0.000128      0.000661     -0.000076
      3.61452      6.93133      0.43205         0.000347     -0.000437      0.000194
      5.24104     10.92809      5.56194        -0.000063     -0.000284     -0.000624
      6.82382      8.98681      0.07241        -0.000734      0.000612     -0.000430
      5.51006      8.05219      3.50422         0.000375     -0.000822      0.000357
      2.87631      2.08347      9.15718         0.000103      0.000002      0.000086
      2.52077      5.31344      7.34220         0.000220      0.000299      0.000351
     -0.10337      8.94225      2.76434        -0.000417      0.000749      0.000075
      5.69291      4.22927      9.12044         0.000373      0.000124      0.000160
      2.53142      8.57987      5.39641         0.000052      0.000446     -0.000084
     -0.13424     -0.11258      9.05144        -0.000173     -0.000194     -0.000010
     -0.25258      3.14998     11.12145        -0.000116     -0.000202      0.000041
      6.94699     11.65984      2.25241         0.000753     -0.000520     -0.000019
      0.05752     -0.26556     12.93462        -0.000271      0.000263      0.000145
      5.79309     10.88800     12.88546        -0.000328      0.000103     -0.000425
     -0.19332     -0.11140      5.49720        -0.000020     -0.000385     -0.000231
      2.36753     11.72257     11.19217         0.000218     -0.000405      0.000261
     -0.65548      9.77266      7.23541         0.000242     -0.000243     -0.000202
      2.36850      8.41841     12.96393         0.000109      0.000103      0.000025
      0.67697      4.61867      0.15418         0.000050      0.000205      0.000365
      3.56179      3.78036      2.24693         0.000130      0.000101      0.000024
      3.96301      0.43527      0.27195        -0.000141      0.000482      0.000323
      7.08261      2.54549      0.23211         0.000236     -0.000621     -0.000049
      5.69871      1.25522      3.52777        -0.000913      0.000062      0.000162
      2.14668     11.91129      7.21139         0.000288     -0.000004     -0.000083
     -0.00150      2.84144      3.03827         0.000297     -0.000366      0.000251
      5.56462      7.59195     10.95227        -0.000211     -0.000107     -0.000061
      5.49171     10.70482      9.18967         0.000670      0.000370      0.000230
      2.70637      2.12158      5.26516        -0.000467      0.000923      0.000303
     -0.64882      9.61406     11.12509         0.000238     -0.000001     -0.000211
      7.16742      5.49403      2.02261        -0.000132     -0.000604     -0.000037
     -0.21884      6.21650     12.98396        -0.000040     -0.000038      0.000660
      0.34998      5.26018      7.29275         0.000796      0.000490      0.000159
      5.04554      2.15687      9.14134         0.000666     -0.000480      0.000275
      4.14883      9.53168      4.32168        -0.000451     -0.000180     -0.000030
     -0.02468     11.85067      7.25625        -0.000090     -0.000557     -0.000094
      4.82122      8.63958      9.19981         0.000664     -0.000358      0.000559
      4.36002      2.86676      4.08649        -0.001474      0.000491      0.000264
     -0.40332      6.31192      5.36424        -0.000078     -0.000223      0.000120
      5.86237      1.08409      7.25013        -0.000017     -0.000161     -0.000074
      3.15139     10.72057      2.56291        -0.000012      0.000086      0.000107
      5.91763      1.06259     10.98940         0.000087     -0.000091      0.000183
      5.61822      7.55778      7.29938         0.000238     -0.000443     -0.000206
      5.52730      4.47206      5.26468         0.000171     -0.000406     -0.000070
      2.51016      8.61451      9.17785         0.000050     -0.000014      0.000111
     -0.49302      6.38862      9.14035         0.000162     -0.000109     -0.000283
 -----------------------------------------------------------------------------------
    total drift:                               -0.002616     -0.001814     -0.002996
```

### From the stresses to their changes

With a finite basis, VASP's normal stresses carry an offset, which its energies don't, and which falls as one over the volume. It can be read from any strain that changes the volume, provided that both its cells settled and stayed in the same state. Between the two signs, Simpson's rule gives the work per volume as (σ₊ + 4σ₀ + σ₋)·ε/3, and the excess of that over the rise in energy per volume, divided by the change in relative volume, is the offset.

| strain | work (MPa) | rise in energy (MPa) | change in relative volume | offset (GPa) |
| --- | --- | --- | --- | --- |
| 1 | 2.27 | 0.03 | 0.020 | 0.112 |
| 2 | 2.14 | -0.08 | 0.020 | 0.111 |
| 3 | 2.05 | -0.21 | 0.020 | 0.113 |

Their median, 0.112 GPa, times the unstrained volume over the cell's own, is taken off every normal stress from here on. The values span 0.002 GPa. That leaves the unstrained cell with a stress of 0.004 -0.002 -0.005 0.003 -0.004 0.000 GPa.

Strain 1. Less the offset, the relaxed stress is 0.147 0.041 0.040 0.003 -0.004 0.018 GPa, and the opposite strain's -0.153 -0.049 -0.056 0.002 -0.005 -0.021. Half their difference is 0.150 0.045 0.048 0.000 0.001 0.019 GPa. From the first points, with the atoms clamped, it is 0.796 0.244 0.233 0.009 -0.016 0.003 GPa. The atoms relaxed away from where the strain put them. Taking half the difference between the two signs, the root mean square and the largest shift of each element are, in mÅ: Na 32.1 and 33.1; Al 16.5 and 30.8; Ti 12.4 and 22.9; Cl 24.3 and 75.0; Br 28.9 and 67.9.

Strain 2. Less the offset, the relaxed stress is 0.047 0.129 0.047 0.004 -0.004 0.002 GPa, and the opposite strain's -0.040 -0.153 -0.067 0.001 -0.005 -0.003. Half their difference is 0.044 0.141 0.057 0.001 0.001 0.003 GPa. From the first points, with the atoms clamped, it is 0.244 0.771 0.301 0.051 0.003 0.035 GPa. The atoms relaxed away from where the strain put them. Taking half the difference between the two signs, the root mean square and the largest shift of each element are, in mÅ: Na 23.6 and 26.8; Al 18.7 and 32.2; Ti 7.1 and 10.3; Cl 22.3 and 64.9; Br 11.9 and 21.5.

Strain 3. Less the offset, the relaxed stress is 0.052 0.053 0.120 -0.006 -0.002 -0.007 GPa, and the opposite strain's -0.045 -0.061 -0.156 0.014 -0.009 0.004. Half their difference is 0.048 0.057 0.138 -0.010 0.003 -0.005 GPa. From the first points, with the atoms clamped, it is 0.234 0.301 0.766 -0.012 0.030 -0.096 GPa. The atoms relaxed away from where the strain put them. Taking half the difference between the two signs, the root mean square and the largest shift of each element are, in mÅ: Na 3.4 and 3.5; Al 14.5 and 23.7; Ti 10.3 and 17.1; Cl 19.0 and 53.5; Br 15.7 and 26.5.

Strain 4. Less the offset, the relaxed stress is 0.002 -0.004 -0.024 0.081 -0.009 -0.003 GPa, and the opposite strain's 0.011 -0.006 0.006 -0.069 -0.002 0.005. Half their difference is -0.004 0.001 -0.015 0.075 -0.004 -0.004 GPa. From the first points, with the atoms clamped, it is 0.014 0.076 -0.017 0.437 -0.138 0.008 GPa. The atoms relaxed away from where the strain put them. Taking half the difference between the two signs, the root mean square and the largest shift of each element are, in mÅ: Na 25.3 and 25.7; Al 12.1 and 16.0; Ti 10.2 and 13.5; Cl 24.1 and 48.0; Br 21.1 and 37.7.

Strain 5. Less the offset, the relaxed stress is 0.004 -0.001 -0.001 0.000 0.052 0.003 GPa, and the opposite strain's -0.001 -0.005 -0.013 0.007 -0.062 0.000. Half their difference is 0.003 0.002 0.006 -0.004 0.057 0.001 GPa. From the first points, with the atoms clamped, it is -0.024 0.005 0.045 -0.138 0.333 0.016 GPa. The atoms relaxed away from where the strain put them. Taking half the difference between the two signs, the root mean square and the largest shift of each element are, in mÅ: Na 11.4 and 14.5; Al 13.4 and 17.3; Ti 15.2 and 23.2; Cl 22.4 and 48.1; Br 27.4 and 51.0.

Strain 6. Less the offset, the relaxed stress is 0.029 0.000 -0.015 -0.002 -0.002 0.080 GPa, and the opposite strain's -0.030 -0.007 0.002 0.006 -0.005 -0.083. Half their difference is 0.030 0.003 -0.008 -0.004 0.001 0.082 GPa. From the first points, with the atoms clamped, it is 0.004 0.052 -0.144 0.008 0.016 0.346 GPa. The atoms relaxed away from where the strain put them. Taking half the difference between the two signs, the root mean square and the largest shift of each element are, in mÅ: Na 21.2 and 27.4; Al 16.7 and 28.9; Ti 10.5 and 15.2; Cl 22.3 and 72.7; Br 12.7 and 21.1.

### Checks

The energies give a second estimate of each strain's stiffness, ε·Cε/|ε|², which owes nothing to the stresses. It can be much noisier, since the number of plane waves changes in steps with the cell, and so is only a check against gross errors. The sag is the work done on a cell, by the trapezoid rule, less its rise in energy, as a mean over the two signs. It is near zero if the response is linear, and large if the atoms or electrons fell into another state.

| strain | stiffness from the stresses (GPa) | from the energies (GPa) | mean sag (meV/atom) | largest shift of an atom (mÅ) | largest stress that the fit misses (GPa) |
| --- | --- | --- | --- | --- | --- |
| 1 | 15.0 | 14.4 | 0.006 | 79.1 | 0.002 |
| 2 | 14.1 | 14.2 | -0.001 | 71.4 | 0.001 |
| 3 | 13.8 | 13.7 | 0.001 | 64.6 | 0.000 |
| 4 | 5.0 | 5.1 | -0.002 | 56.4 | 0.002 |
| 5 | 3.8 | 3.8 | 0.000 | 55.7 | 0.001 |
| 6 | 5.4 | 5.6 | -0.003 | 73.1 | 0.000 |

To test the k-mesh, strain 1's relaxed cells were calculated again on a 3×2×2 mesh, without relaxing further. Less the offset, the stress came out, in GPa, as:

```
strain 1          0.1467 0.0408 0.0403 0.0028 -0.0039 0.0183
strain 1 reversed -0.1526 -0.0492 -0.0559 0.0020 -0.0050 -0.0208
```

Divided by the strain's smallest component, 1%, the change in half their difference moves a constant by at most 0.02 GPa.

To test the strain's size, strain 6 was repeated at half of it.

For ε₆ = 0.75%, the points were:

```
point 1
DAV:  13    -0.549199773123E+03    0.33428E-06   -0.87499E-06  3216   0.190E-02
   1 F= -.54919977E+03 E0= -.54919977E+03  d E =-.134321E-11
  in kB      -1.18450    -1.36567    -0.36207    -1.72605    -0.06168    -0.04549
  largest force 180.0 meV/Å
point 2
DAV:  10    -0.549204995549E+03    0.19989E-05   -0.41454E-06  2840   0.169E-02
   1 F= -.54920500E+03 E0= -.54920500E+03  d E =-.124210E-47
  in kB      -1.25462    -1.05050    -1.02056    -0.38833     0.01336     0.04453
  largest force 12.3 meV/Å
point 3
DAV:   8    -0.549204861738E+03    0.19561E-05   -0.58578E-06  3512   0.148E-02
   1 F= -.54920486E+03 E0= -.54920486E+03  d E =-.112800E-43
  in kB      -1.28905    -1.15090    -1.07544    -0.43785     0.00589     0.05574
  largest force 13.6 meV/Å
point 4
DAV:   7    -0.549205047203E+03   -0.27550E-05   -0.26587E-05  4808   0.254E-02
   1 F= -.54920505E+03 E0= -.54920505E+03  d E =-.102683E-40
  in kB      -1.29888    -1.13199    -1.04001    -0.45662     0.00384     0.03967
  largest force 4.9 meV/Å
point 5
DAV:  14    -0.549202232877E+03   -0.49502E-07   -0.10689E-06  2536   0.104E-02
   1 F= -.54920223E+03 E0= -.54920223E+03  d E =-.380902E-39
  in kB      -1.36103    -1.02554    -0.84514    -0.47385    -0.03156    -0.02301
  largest force 51.5 meV/Å
point 6
DAV:  14    -0.549205036871E+03   -0.14672E-07   -0.10873E-06  2488   0.113E-02
   1 F= -.54920504E+03 E0= -.54920504E+03  d E =-.200884E-38
  in kB      -1.29947    -1.08064    -0.99502    -0.40648     0.00370     0.02629
  largest force 11.4 meV/Å
point 7
DAV:  14    -0.549205112783E+03   -0.72861E-07   -0.64013E-07  2344   0.643E-03
   1 F= -.54920511E+03 E0= -.54920511E+03  d E =-.501994E-38
  in kB      -1.29725    -1.09679    -1.01061    -0.41086     0.00239     0.02943
  largest force 5.7 meV/Å
point 8
DAV:  14    -0.549205121374E+03   -0.33357E-07   -0.57038E-07  2176   0.780E-03
   1 F= -.54920512E+03 E0= -.54920512E+03  d E =-.757872E-38
  in kB      -1.30116    -1.11433    -1.02017    -0.41752    -0.00466     0.02392
  largest force 5.7 meV/Å
point 9
DAV:  14    -0.549205121386E+03   -0.31094E-07   -0.40463E-07  2176   0.530E-03
   1 F= -.54920512E+03 E0= -.54920512E+03  d E =-.135160E-37
  in kB      -1.29778    -1.09585    -1.01116    -0.40364     0.00308     0.03351
  largest force 3.2 meV/Å
point 10
DAV:  14    -0.549205119843E+03   -0.20784E-07   -0.31027E-06  2752   0.159E-02
   1 F= -.54920512E+03 E0= -.54920512E+03  d E =-.246818E-11
  in kB      -1.30571    -1.10407    -1.02276    -0.40122     0.00370     0.03302
  largest force 3.2 meV/Å
point 11
DAV:  14    -0.549205121517E+03   -0.15330E-07   -0.16809E-07  2368   0.431E-03
   1 F= -.54920512E+03 E0= -.54920512E+03  d E =-.143749E-41
  in kB      -1.30103    -1.09930    -1.01450    -0.40289     0.00357     0.03338
  largest force 3.1 meV/Å
```

For ε₆ = −0.75%, the points were:

```
point 1
DAV:  13    -0.549199617623E+03    0.57396E-06   -0.50088E-06  2912   0.192E-02
   1 F= -.54919962E+03 E0= -.54919962E+03  d E =-.177753E-44
  in kB      -1.14747    -0.84710    -1.79810     1.73104     0.01638     0.11497
  largest force 180.2 meV/Å
point 2
DAV:   8    -0.549204876998E+03    0.23589E-07   -0.12058E-05  4024   0.169E-02
   1 F= -.54920488E+03 E0= -.54920488E+03  d E =-.163202E-41
  in kB      -1.03948    -1.11309    -1.07193     0.39137    -0.07708     0.02977
  largest force 16.3 meV/Å
point 3
DAV:   8    -0.549204891998E+03   -0.26084E-06   -0.17210E-06  2792   0.122E-02
   1 F= -.54920489E+03 E0= -.54920489E+03  d E =-.241280E-40
  in kB      -0.98926    -1.08833    -1.06403     0.35924    -0.04513     0.04577
  largest force 14.1 meV/Å
point 4
DAV:   8    -0.549204949728E+03   -0.72354E-06   -0.43156E-06  3072   0.143E-02
   1 F= -.54920495E+03 E0= -.54920495E+03  d E =-.260845E-39
  in kB      -1.00553    -1.09564    -1.09961     0.39241    -0.02953     0.05392
  largest force 6.7 meV/Å
point 5
DAV:  14    -0.549204873312E+03    0.24895E-07   -0.13234E-06  2368   0.793E-03
   1 F= -.54920487E+03 E0= -.54920487E+03  d E =-.420996E-38
  in kB      -1.00482    -1.09251    -1.15152     0.44620    -0.03373     0.04272
  largest force 11.4 meV/Å
point 6
DAV:  14    -0.549205040774E+03   -0.74921E-07   -0.12301E-06  2368   0.701E-03
   1 F= -.54920504E+03 E0= -.54920504E+03  d E =-.526140E-38
  in kB      -0.99680    -1.07872    -1.11808     0.42692    -0.04531     0.04112
  largest force 6.0 meV/Å
point 7
DAV:  14    -0.549205038758E+03   -0.67539E-07   -0.85750E-07  2248   0.854E-03
   1 F= -.54920504E+03 E0= -.54920504E+03  d E =-.922003E-38
  in kB      -0.97730    -1.07953    -1.10238     0.39630    -0.03230     0.04601
  largest force 7.0 meV/Å
point 8
DAV:  14    -0.549205039870E+03   -0.13035E-07   -0.46942E-07  2176   0.707E-03
   1 F= -.54920504E+03 E0= -.54920504E+03  d E =-.234827E-37
  in kB      -0.99026    -1.08228    -1.10895     0.41031    -0.04388     0.03486
  largest force 6.4 meV/Å
point 9
DAV:  14    -0.549205064503E+03    0.51732E-08   -0.30016E-07  2176   0.453E-03
   1 F= -.54920506E+03 E0= -.54920506E+03  d E =-.467687E-37
  in kB      -0.99055    -1.08129    -1.10438     0.40849    -0.04306     0.04426
  largest force 3.6 meV/Å
point 10
DAV:  14    -0.549205063101E+03   -0.38635E-08   -0.28596E-06  2752   0.154E-02
   1 F= -.54920506E+03 E0= -.54920506E+03  d E =-.124280E-43
  in kB      -0.99957    -1.09040    -1.11674     0.41066    -0.04194     0.04358
  largest force 2.9 meV/Å
point 11
DAV:  14    -0.549205064441E+03   -0.74870E-08   -0.13029E-07  2368   0.342E-03
   1 F= -.54920506E+03 E0= -.54920506E+03  d E =-.286268E-40
  in kB      -0.99231    -1.08272    -1.10619     0.40896    -0.04240     0.04417
  largest force 2.7 meV/Å
```

Less the offset, the relaxed stress is 0.018 -0.002 -0.011 0.000 -0.003 0.040 GPa, and the opposite strain's -0.013 -0.004 -0.001 0.004 -0.004 -0.041. Half their difference is 0.015 0.001 -0.005 -0.002 0.001 0.041 GPa. Doubled, that is 0.031 0.002 -0.009 -0.005 0.001 0.081 GPa, against the whole strain's 0.030 0.003 -0.008 -0.004 0.001 0.082. The difference has a part of 0.0005 GPa that is common to the three normal stresses, and at most 0.0017 GPa besides. The first is read as noise in the pressure, which any strain would have, and over a normal strain of 1% it is 0.05 GPa in a constant. The second holds noise as well as any curvature, and over the whole strain's smallest component, 1.5%, it is 0.12 GPa.

### The tensor

A least-squares fit of a tensor with the crystal's symmetry to all these stresses has 15 to spare. It leaves at most 0.23 GPa unexplained in a constant, and a standard deviation of 0.08 GPa. With the atoms relaxed it is, in GPa:

```
    15.0      4.4      4.8     -0.2      0.1      2.0
     4.4     14.1      5.7      0.1      0.1      0.2
     4.8      5.7     13.8     -1.0      0.4     -0.5
    -0.2      0.1     -1.0      5.0     -0.2     -0.3
     0.1      0.1      0.4     -0.2      3.8      0.1
     2.0      0.2     -0.5     -0.3      0.1      5.4
```

With the atoms clamped it is:

```
    79.6     24.4     23.3      0.9     -1.6      0.3
    24.4     77.1     30.1      5.1      0.3      3.5
    23.3     30.1     76.6     -1.2      3.0     -9.6
     0.9      5.1     -1.2     29.1     -9.2      0.5
    -1.6      0.3      3.0     -9.2     22.2      1.1
     0.3      3.5     -9.6      0.5      1.1     23.0
```

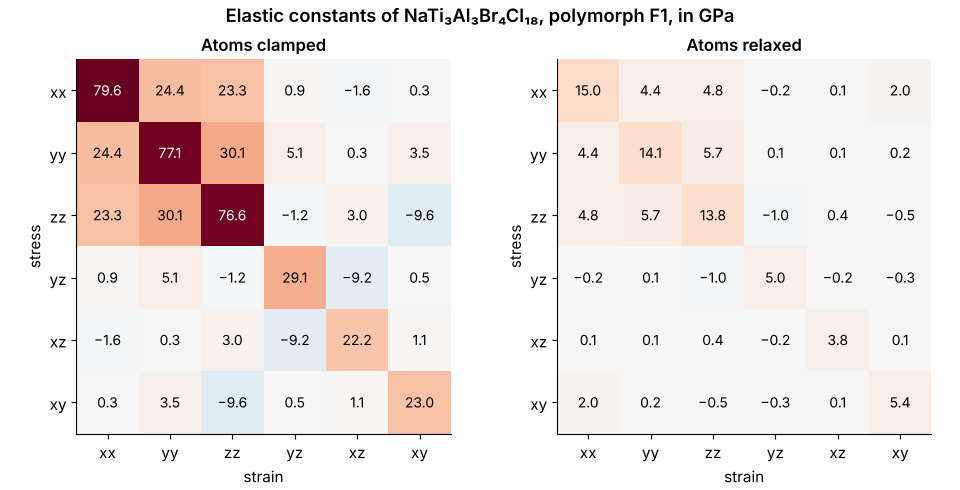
The elastic constants of polymorph F1 in GPa, with the atoms carried along by the strain (left) and after they relax (right). The atoms' own relaxation lowers the six diagonal constants by 76 to 83%.

The error bar of a constant is taken as the root of the summed squares of the fit's scatter, the change with the mesh and the change with the size of the strain, which is √(0.08² + 0.02² + 0.12²) = 0.14 GPa. A constant with an index of 1, 2 or 3 also has the noise in the pressure, which makes √(0.14² + 0.05²) = 0.15 GPa. It covers those alone, as far as the runs here test them. It leaves out the cutoff, the Fourier grids, the limit on forces, the stress left in the unstrained cell, the functional's error and the effect of temperature.

A crystal is mechanically stable if every strain costs energy, which needs all six eigenvalues to be positive in Kelvin's form, where each shear's row and column is multiplied by √2. They are 6.9, 7.5, 8.8, 10.6, 13.0 and 24.5 GPa. It is mechanically stable, since the tensor's least eigenvalue is 6.9 GPa, for a strain in the proportions ε₁ = −0.55, ε₂ = −0.49, ε₃ = 1, ε₄ = 0.69, ε₅ = −0.51, ε₆ = 1. This tests uniform strains only. The atoms relax within each strained cell's own size and symmetry, so an unstable vibration need not show.

### A polycrystal's moduli

The compliance is the tensor's inverse. In 1/TPa it is:

```
   83.49   -15.83   -24.19    -3.07     0.67   -32.06
  -15.83    88.88   -31.95    -8.43     0.40    -1.81
  -24.19   -31.95    96.76    19.48    -7.29    20.85
   -3.07    -8.43    19.48   205.07    11.52    13.43
    0.67     0.40    -7.29    11.52   264.65    -4.91
  -32.06    -1.81    20.85    13.43    -4.91   198.43
```

Voigt's bound gives every grain the same strain. With A = C₁₁ + C₂₂ + C₃₃ = 42.8, B = C₁₂ + C₁₃ + C₂₃ = 14.9 and D = C₄₄ + C₅₅ + C₆₆ = 14.2 GPa, the bulk modulus is (A + 2B)/9 = 8.1 GPa and the shear modulus (A − B + 3D)/15 = 4.7 GPa. Reuss's bound gives every grain the same stress. The same sums of the compliance are A′ = 269.13, B′ = -71.97 and D′ = 668.15 per TPa, so the bulk modulus is 1/(A′ + 2B′) = 8.0 GPa and the shear modulus 15/(4A′ − 4B′ + 3D′) = 4.5 GPa.

Hill's means of the two bounds are K = 8.0 GPa and G = 4.6 GPa. Young's modulus is then 9KG/(3K + G) = 11.5 GPa, and Poisson's ratio (3K − 2G)/(6K + 2G) = 0.260. The universal index of anisotropy comes from the ratios of the bounds, as 5 × 4.707/4.453 + 8.079/7.987 − 6 = 0.30, where an isotropic solid has 0.

Pugh's ratio K/G is 1.75. The larger it is, the more easily the crystal shears for its resistance to compression.

### How it depends on direction

Written with four indices, C_ijkl is the entry of Voigt's matrix, and S_ijkl is that of the compliance above, halved for each of its two pairs of indices that is a shear. Along a unit vector n, Young's modulus is 1/(S_ijkl n_i n_j n_k n_l), and the linear compressibility, by which a pressure shortens that direction, is S_ijkk n_i n_j. The shear modulus and Poisson's ratio also depend on a second direction at right angles, so the table has their ranges. The squares of the three sound speeds are the eigenvalues of C_ijkl n_j n_l over the density. The directions are those of the conventional cell.

| direction | Young's modulus (GPa) | linear compressibility (1/TPa) | shear modulus (GPa) | Poisson's ratio | sound speeds (km/s) |
| --- | --- | --- | --- | --- | --- |
| [1 0 0] | 12.0 | 43.47 | 3.8 to 5.0 | 0.19 to 0.29 | 1.28, 1.48, 2.58 |
| [0 1 0] | 11.2 | 41.63 | 4.6 to 5.2 | 0.16 to 0.37 | 1.45, 1.54, 2.47 |
| [0 0 1] | 10.6 | 40.18 | 3.8 to 4.7 | 0.18 to 0.39 | 1.29, 1.43, 2.48 |
| [1 1 0] | 13.2 | 35.81 | 4.2 to 5.5 | 0.25 to 0.27 | 1.38, 1.55, 2.66 |
| [1 −1 0] | 10.2 | 48.22 | 4.6 | 0.11 to 0.40 | 1.41, 1.44, 2.39 |
| [1 0 1] | 10.9 | 38.63 | 3.6 to 5.0 | 0.26 to 0.32 | 1.26, 1.50, 2.49 |
| [1 0 −1] | 9.6 | 43.34 | 4.6 to 5.2 | 0.23 to 0.35 | 1.44, 1.53, 2.38 |
| [0 1 1] | 11.2 | 45.75 | 4.0 to 4.3 | 0.16 to 0.33 | 1.35, 1.38, 2.45 |
| [0 1 −1] | 13.1 | 36.76 | 3.8 to 4.6 | 0.22 to 0.30 | 1.30, 1.44, 2.61 |
| [1 1 1] | 10.2 | 39.89 | 4.6 to 5.2 | 0.26 to 0.33 | 1.42, 1.55, 2.44 |
| [1 1 −1] | 11.7 | 36.24 | 4.0 to 5.9 | 0.15 to 0.43 | 1.33, 1.62, 2.57 |
| [1 −1 1] | 12.5 | 39.65 | 3.9 to 4.1 | 0.16 to 0.34 | 1.31, 1.35, 2.58 |
| [1 −1 −1] | 11.3 | 50.04 | 3.5 to 4.5 | 0.16 to 0.27 | 1.25, 1.42, 2.42 |

Over all directions, given as Cartesian unit vectors, Young's modulus runs from 9.4 GPa along (0.84, -0.53, 0.15) to 16.0 GPa along (0.87, 0.50, 0.01), and the linear compressibility runs from 35.34 per TPa along (0.53, 0.80, -0.29) to 51.22 per TPa along (0.68, -0.60, -0.42). The shear modulus runs from 3.5 to 6.3 GPa, and Poisson's ratio from 0.08 to 0.45.

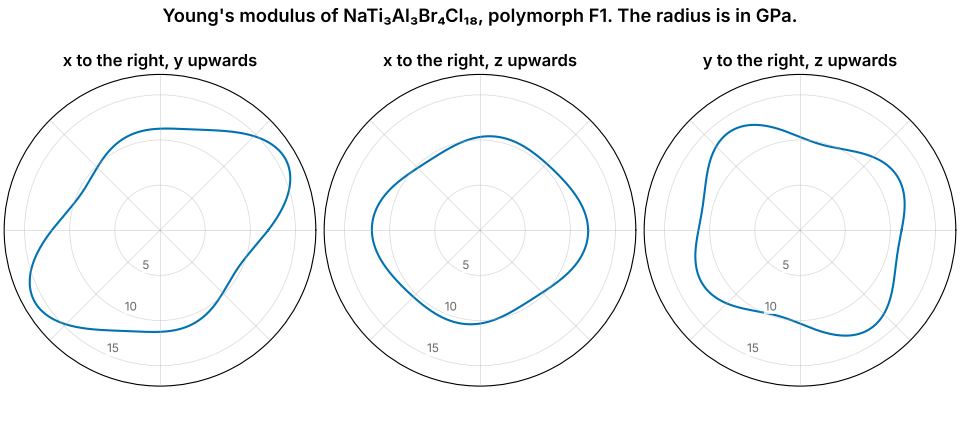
Young's modulus of polymorph F1 along each direction in the three Cartesian planes. An isotropic solid would give three equal circles. Over all directions, in these planes or not, it runs from 9.4 to 16.0 GPa.

### Sound and the Debye temperature

With the standard atomic masses, the cell's 2410.50 u in 1739.69 Å³ make a density ρ of 2.301 g/cm³. In a polycrystal the longitudinal speed is √((K + 4G/3)/ρ) = 2.479 km/s and the transverse √(G/ρ) = 1.411 km/s. With these as v_l and v_t, Debye's mean speed is v = [(2/v_t³ + 1/v_l³)/3]^(−1/3) = 1.568 km/s. Averaging the single crystal's own 1/v³ over directions gives 1.560 km/s instead. With 58 atoms in the cell, Debye's wave number is k_D = (6π² N/V)^(1/3) = 1.2545 per Å, and the Debye temperature is ħ k_D v/k_B = 150 K. It governs the lattice's heat capacity at low temperatures, and ignores the optical branches.

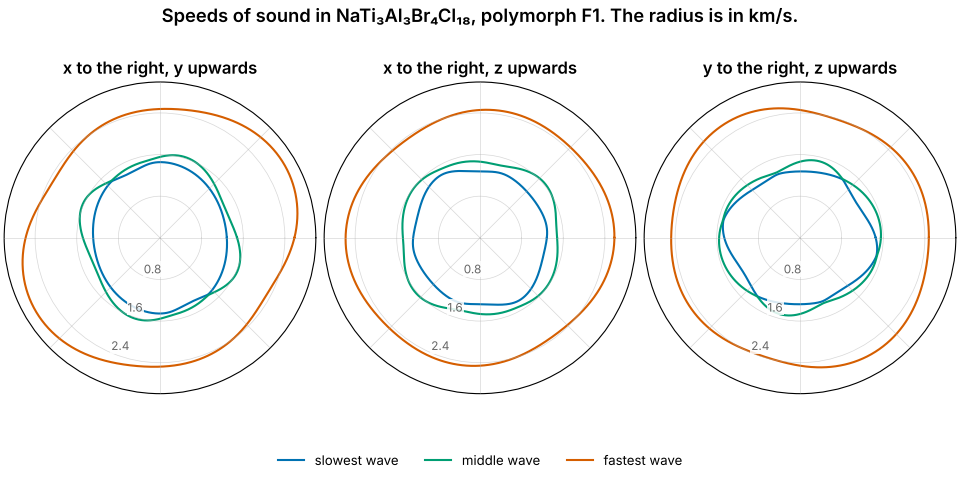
The phase speeds of the three sound waves of polymorph F1 along each direction in the three Cartesian planes. In these planes the slowest falls to 1.26 km/s, and the fastest reaches 2.77 km/s.

For error bars, the working above was repeated on 1,000 tensors. In each, every independent constant was shifted by a Gaussian draw with a standard deviation of 0.14 GPa. The noise in the pressure, 0.05 GPa, was drawn once for all the constants whose indices are both at most 3, and separately for each that has one such index. Half the range that holds the middle 68% of the results gives K = 8.0 ± 0.1 GPa, G = 4.6 ± 0.1 GPa, a Young's modulus of 11.5 ± 0.1 GPa, a Poisson's ratio of 0.260 ± 0.003, a longitudinal speed of 2.48 ± 0.01 km/s, a transverse speed of 1.41 ± 0.01 km/s and a Debye temperature of 150 ± 1 K. These leave out the uncertainty of Hill's mean itself, which the bounds put within ±0.0 GPa for K and ±0.1 GPa for G.

### Films

A film that is held to a substrate has an equal strain e in its plane and no stress on its faces. Its energy per volume is M e², where M is the plane's biaxial modulus, and its strain along the normal is proportional to e. The tensor gives these for the low-index planes:

| plane | biaxial modulus (GPa) | normal strain over e | energy at a misfit of 2% (meV/atom) |
| --- | --- | --- | --- |
| (1 0 0) | 16.5 | -0.64 | 1.2 |
| (0 1 0) | 15.7 | -0.70 | 1.2 |
| (0 0 1) | 14.9 | -0.77 | 1.1 |
| (1 1 0) | 17.1 | -0.49 | 1.3 |
| (1 0 1) | 14.4 | -0.76 | 1.1 |
| (1 0 −1) | 15.6 | -0.75 | 1.2 |
| (1 −1 0) | 15.4 | -0.83 | 1.2 |
| (0 1 1) | 16.4 | -0.69 | 1.2 |
| (0 1 −1) | 15.4 | -0.65 | 1.2 |
| (1 1 1) | 14.8 | -0.72 | 1.1 |
| (1 1 −1) | 15.9 | -0.59 | 1.2 |
| (1 −1 1) | 14.8 | -0.80 | 1.1 |
| (1 −1 −1) | 17.2 | -0.73 | 1.3 |

### How far to trust it

These are the constants of a perfect crystal at 0 K without vibrations. Warming usually softens a crystal, and pores soften a polycrystal much more. No error bar here covers the functional's own error. The cell has no centre of inversion, so a strain may polarise it. These constants are at zero electric field, and the sound speeds leave out the stiffening that such a polarisation would bring.

## Compression and biaxial strain of NaTi3Al3Br4Cl18, polymorph F1

The elastic constants hold for small strains. These calculations go further, to see how the crystal stiffens under pressure, which of its bonds give way, and what it would cost to hold it to a substrate. They also follow its gap.

This polymorph has several orderings, and the values are for one of them: F1-1070, 58 atoms in P1, standing for 47% of the weight at 300 K.

### The set-up

The settings and the unstrained structure are those of the elastic constants: VASP with plane waves up to 600 eV and r²SCAN+rVV10, in a cell of 58 atoms with a 2×2×2 k-mesh. There is no spin polarisation or spin–orbit coupling. Normal stresses first have the finite basis's offset taken off, which the strained cells put at 0.112 GPa, with tension positive, times the unstrained volume over the cell's own. The unstrained cell keeps a stress of 0.004 -0.002 -0.005 0.003 -0.004 0.000 GPa, with tension positive and in the order xx, yy, zz, yz, xz, xy. All pressures, stresses and energies here are counted from the unstrained cell's. A gap is the least over the k-mesh and the two k-points at which an earlier k-mesh had its band edges, so an edge that moved elsewhere, or to another k-point that was equivalent before the strain, would be missed. The k-points are in the calculated cell's reciprocal vectors. A relaxation starts from a guess in the open learned potential PET-OMat, as far as that stays near the start, and DFT takes it to forces under 10 meV/Å, or 20 after eight points. One that doesn't get there may end by repeating its best geometry. For each point the listings have VASP's last cycle, its energy in eV and its stress, and then the largest force. The stress is in kbar, in the order xx, yy, zz, xy, yz, zx, and is positive in compression, so a tenth of the mean of the first three is a pressure in GPa. The unstrained cell's last point was:

```
DAV:  14    -0.549206839021E+03   -0.13461E-08   -0.13373E-08  2164   0.113E-03
   1 F= -.54920684E+03 E0= -.54920684E+03  d E =-.146794E-36
  in kB      -1.16119    -1.10297    -1.06908    -0.00184    -0.02802     0.03629
```

The levels, in eV, are:

```
on the mesh  k = 0.0000 0.0000 0.5000  highest filled -0.9111  lowest empty 2.0837
on the mesh  k = 0.5000 0.0000 0.0000  highest filled -0.9204  lowest empty 2.0808
at an edge   k = 0.0000 0.0000 0.5000  highest filled -0.9111  lowest empty 2.0837
at an edge   k = 0.3333 0.0000 0.0000  highest filled -0.9200  lowest empty 2.0813
```

The gap is 2.0808 − (-0.9111) = 2.9919 eV.

### Under pressure

At each pressure the cell and the atoms relax to the least enthalpy, E + PV. The cell keeps its atoms and whatever symmetry it has, so a transition that needs a larger or less symmetric one would not show. Space groups are those found within 0.01 Å.

At a target of 0.50 GPa the points were:

```
point 1
DAV:  13    -0.549108601985E+03    0.80567E-06   -0.41970E-06  2784   0.195E-02
   1 F= -.54910860E+03 E0= -.54910860E+03  d E =-.232571E-46
  in kB       2.82636     2.89894     2.94624    -0.01086    -0.07118     0.04759
  largest force 21.1 meV/Å
point 2
DAV:  10    -0.549075978724E+03   -0.42031E-06   -0.25643E-05  5160   0.368E-02
   1 F= -.54907598E+03 E0= -.54907598E+03  d E =-.141410E-42
  in kB       3.66898     3.71540     3.68904     0.02131    -0.00265     0.03355
  largest force 15.5 meV/Å
point 3
DAV:  11    -0.549070180849E+03    0.56564E-06   -0.68566E-06  3200   0.123E-02
   1 F= -.54907018E+03 E0= -.54907018E+03  d E =-.495274E-41
  in kB       3.83834     3.91004     3.92638     0.00486    -0.00945     0.03337
  largest force 15.6 meV/Å
point 4
DAV:  11    -0.549075179768E+03    0.20093E-06   -0.31761E-06  2848   0.105E-02
   1 F= -.54907518E+03 E0= -.54907518E+03  d E =-.640256E-40
  in kB       3.79299     3.87029     3.88326    -0.00751    -0.02674     0.03585
  largest force 11.3 meV/Å
point 5
DAV:  10    -0.549080551303E+03    0.15252E-05   -0.19377E-06  2624   0.950E-03
   1 F= -.54908055E+03 E0= -.54908055E+03  d E =-.504239E-39
  in kB       3.72315     3.78355     3.80406    -0.01031    -0.02953     0.03045
  largest force 5.4 meV/Å
```

The last point's cell, positions and forces are:

```
  volume of cell :     1652.52
      direct lattice vectors                 reciprocal lattice vectors
     9.105019553  0.035792085  0.009572976     0.109805468  0.003989937  0.007966441
    -0.461618134 12.742248319 -0.019152579    -0.000316945  0.078479669  0.008027146
    -0.980233399 -1.460741736 14.242652227    -0.000074230  0.000102853  0.070217082

 POSITION                                       TOTAL-FORCE (eV/Angst)
 -----------------------------------------------------------------------------------
      5.03338     11.03116      0.35254         0.001569     -0.000055      0.002318
      5.20882      4.68761      0.13936         0.001884      0.002302     -0.000673
      8.07265      9.84532      1.40194         0.000746     -0.001042      0.000707
     -1.00801      4.07311     12.52863         0.000182     -0.000660     -0.000368
      2.28078     -0.12673     12.66455         0.000351      0.000477     -0.000095
      8.19076      3.75353      1.49507         0.000304     -0.000929     -0.000869
      7.80297     10.48222     12.55048        -0.000270     -0.000755      0.000445
      2.09145      6.25963     12.80100         0.000417      0.000478     -0.000242
      6.01207      4.37295     12.59245         0.000351      0.000211     -0.000830
      2.78266      5.18128     11.15566        -0.000115      0.000415      0.000910
     -0.26573      3.11166      7.12892        -0.000315     -0.000225      0.000753
      2.61182      1.96644     12.62294        -0.000270      0.000392     -0.000650
      0.50922     10.96487      0.14070        -0.001157     -0.000258      0.000263
      3.57511      6.89363      0.45482        -0.000639     -0.000155     -0.001048
      5.32805     10.78982      5.54455        -0.001525     -0.001624     -0.000980
      6.78338      8.87474      0.02838         0.000966      0.000759      0.000849
      5.46819      8.00513      3.37494        -0.000773      0.000481      0.000779
      2.81211      2.09354      9.00501        -0.000169     -0.000185      0.000192
      2.59144      5.23772      7.19119        -0.000019     -0.000123      0.000642
      0.16683      8.56225      2.55418        -0.000276      0.000290     -0.002559
      5.64063      4.24240      8.98872        -0.000016     -0.000841     -0.000054
      2.55240      8.46816      5.35203        -0.000728      0.001081     -0.000569
     -0.15540     -0.08751      8.93116        -0.000576      0.000052      0.000594
     -0.21532      3.08699     10.88606         0.000224     -0.000848      0.000887
      6.99353     11.41305      2.33683         0.000602     -0.000270     -0.000766
     -0.01782     -0.22003     12.71869        -0.000166      0.000228      0.000033
      5.71938     10.73877     12.70847         0.000158      0.000274     -0.001885
     -0.15411     -0.09260      5.36919         0.000548      0.000487     -0.000011
      2.44369     11.54251     10.97594        -0.000342     -0.000045      0.000862
     -0.51961      9.58247      7.09438        -0.000239     -0.000750      0.000211
      2.42989      8.35381     12.75883        -0.000687     -0.000393      0.000498
      0.74330      4.56308      0.14864         0.000087      0.000379     -0.000351
      3.50699      3.79503      2.24449         0.000466      0.000032     -0.001527
      3.84822      0.52519      0.30070        -0.000984      0.000876      0.000076
      7.00290      2.53437      0.22457         0.000601     -0.000413     -0.000210
      5.70097      1.27000      3.43507         0.000427     -0.000288      0.000315
      2.29724     11.71295      7.12540         0.000014      0.000052     -0.000681
      0.09737      2.71862      3.00701         0.001291     -0.000740      0.000068
      5.59067      7.46991     10.79698        -0.000321      0.000415     -0.000161
      5.48767     10.59952      9.06439        -0.000066     -0.000752     -0.000390
      2.71681      2.05783      5.21755        -0.000376      0.002122      0.000655
     -0.53822      9.45156     10.88947         0.000168      0.000000      0.000297
      7.06686      5.46898      2.02647        -0.000851      0.001790     -0.000103
     -0.20246      6.15326     12.74854         0.000226      0.000002     -0.000289
      0.42371      5.16861      7.13550         0.000045     -0.002358      0.004769
      4.97942      2.17673      9.00860        -0.000014     -0.001057     -0.001018
      4.15774      9.46363      4.30302        -0.001813      0.004532     -0.002321
      0.12722     11.65380      7.13184         0.000503      0.000157      0.000807
      4.83426      8.53066      9.06138        -0.000141     -0.000998      0.000010
      4.35041      2.84999      4.04522        -0.000072      0.001126     -0.000346
     -0.32047      6.22420      5.20968        -0.000080      0.000551     -0.000955
      5.81258      1.11312      7.12364        -0.000217     -0.000322     -0.000558
      3.11977     10.77430      2.65871         0.001985     -0.003829      0.002104
      5.83867      1.07389     10.85322        -0.000167     -0.000291     -0.000463
      5.62526      7.47774      7.14437        -0.000234     -0.000311      0.000487
      5.52848      4.44870      5.21466        -0.000041     -0.000131      0.000301
      2.52835      8.47345      9.04379         0.000046      0.000181     -0.000350
     -0.41261      6.28582      8.98763        -0.000503      0.000502      0.000485
 -----------------------------------------------------------------------------------
    total drift:                                0.009532     -0.003445     -0.008425
```

The levels, in eV, are:

```
on the mesh  k = 0.0000 0.0000 0.0000  highest filled -0.5014  lowest empty 2.4465
on the mesh  k = 0.5000 0.0000 0.0000  highest filled -0.5044  lowest empty 2.4452
at an edge   k = 0.0000 0.0000 0.5000  highest filled -0.5013  lowest empty 2.4476
at an edge   k = 0.3333 0.0000 0.0000  highest filled -0.5068  lowest empty 2.4456
```

The gap is 2.4452 − (-0.5013) = 2.9465 eV.

At a target of 1.50 GPa the points were:

```
point 1
DAV:  13    -0.548575792071E+03    0.50668E-06   -0.47685E-06  2896   0.177E-02
   1 F= -.54857579E+03 E0= -.54857579E+03  d E =-.495700E-56
  in kB      11.38230    11.51160    11.58944     0.03953    -0.12519     0.00546
  largest force 69.4 meV/Å
point 2
DAV:  11    -0.548402688123E+03   -0.12240E-05   -0.60982E-06  3680   0.241E-02
   1 F= -.54840269E+03 E0= -.54840269E+03  d E =-.233207E-16
  in kB      13.61882    13.69547    13.64637     0.06509     0.05082     0.00705
  largest force 21.4 meV/Å
point 3
DAV:  11    -0.548403585933E+03    0.14198E-06   -0.68622E-06  3048   0.142E-02
   1 F= -.54840359E+03 E0= -.54840359E+03  d E =-.479307E-14
  in kB      13.72206    13.76573    13.75605    -0.01356     0.00936     0.02830
  largest force 21.2 meV/Å
point 4
DAV:  10    -0.548425641552E+03    0.16228E-05   -0.45297E-06  3088   0.134E-02
   1 F= -.54842564E+03 E0= -.54842564E+03  d E =-.161137E-13
  in kB      13.59219    13.63882    13.64972    -0.03333    -0.03134     0.01431
  largest force 18.9 meV/Å
point 5
DAV:   8    -0.548430302707E+03    0.38784E-06   -0.30659E-06  2936   0.150E-02
   1 F= -.54843030E+03 E0= -.54843030E+03  d E =-.641105E-13
  in kB      13.56149    13.62858    13.65928    -0.00597    -0.03306     0.03698
  largest force 10.6 meV/Å
point 6
DAV:  12    -0.548445950371E+03   -0.56159E-07   -0.90945E-06  3400   0.158E-02
   1 F= -.54844595E+03 E0= -.54844595E+03  d E =-.430748E-12
  in kB      13.38378    13.54838    13.59802     0.11542    -0.01326     0.07312
  largest force 47.6 meV/Å
point 7
DAV:  11    -0.548429225026E+03    0.17928E-05   -0.27608E-05  5208   0.148E-02
   1 F= -.54842923E+03 E0= -.54842923E+03  d E =-.156728E-11
  in kB      13.62891    13.69942    13.74358     0.00739    -0.03200     0.05114
  largest force 15.2 meV/Å
point 8
DAV:  11    -0.548431145177E+03    0.36047E-06   -0.63825E-06  3112   0.161E-02
   1 F= -.54843115E+03 E0= -.54843115E+03  d E =-.772828E-11
  in kB      13.56888    13.66577    13.73185     0.04481    -0.01898     0.05765
  largest force 24.0 meV/Å
point 9
DAV:  10    -0.548430370643E+03    0.13613E-05   -0.14305E-05  4120   0.142E-02
   1 F= -.54843037E+03 E0= -.54843037E+03  d E =-.731286E-49
  in kB      13.60949    13.67595    13.71404     0.01336    -0.02523     0.04569
  largest force 5.7 meV/Å
point 10
DAV:   8    -0.548431585241E+03    0.17154E-05   -0.46996E-06  3568   0.147E-02
   1 F= -.54843159E+03 E0= -.54843159E+03  d E =-.283578E-47
  in kB      13.57895    13.63561    13.65501     0.00940    -0.01232     0.02702
  largest force 9.8 meV/Å
```

The last point's cell, positions and forces are:

```
  volume of cell :     1543.35
      direct lattice vectors                 reciprocal lattice vectors
     8.874061303  0.081011970  0.022143390     0.112635961  0.003520197  0.007966399
    -0.385616931 12.440888981 -0.045196098    -0.000754684  0.080387034  0.008345501
    -0.943011144 -1.460029281 13.978279637    -0.000180870  0.000254340  0.071553926

 POSITION                                       TOTAL-FORCE (eV/Angst)
 -----------------------------------------------------------------------------------
      4.90372     10.82420      0.48531        -0.003619     -0.001601      0.004812
      5.05025      4.60934      0.23440        -0.000857     -0.001604     -0.001679
      7.96381      9.57943      1.36248         0.001183     -0.000711     -0.000405
     -0.98092      3.95948     12.25850         0.001283     -0.000750     -0.000173
      2.20943     -0.07742     12.41983         0.000059     -0.000727     -0.000347
      8.02712      3.63167      1.46670         0.001384     -0.000167      0.003614
      7.62788     10.26588     12.28430         0.000525      0.000547     -0.000432
      2.06565      6.16186     12.51765         0.000602     -0.000337      0.000326
      5.80701      4.24149     12.36741        -0.000210      0.000303      0.000554
      2.73387      5.08405     10.86708         0.000269     -0.000379      0.000227
     -0.22271      2.96397      6.96346        -0.000158      0.000338     -0.001237
      2.59155      2.00076     12.35204         0.000286      0.000247      0.000174
      0.57196     10.73820      0.11498        -0.000660     -0.000345      0.000659
      3.46141      6.80917      0.45037         0.000220      0.000643     -0.000936
      5.34700     10.53378      5.46085        -0.000038     -0.001128     -0.001083
      6.60962      8.66715      0.02121         0.001184     -0.000464      0.000435
      5.31526      7.84598      3.21731         0.001263     -0.000752     -0.000497
      2.72161      2.03627      8.82832        -0.000032      0.000243     -0.000351
      2.64610      5.09740      7.04844        -0.000167     -0.000316      0.000339
      0.34270      8.19666      2.37606         0.000451     -0.000183     -0.001415
      5.56035      4.18661      8.83170         0.000442      0.000114     -0.000014
      2.49783      8.22533      5.28315         0.000732     -0.000215     -0.000921
     -0.13514     -0.09407      8.77954         0.000053     -0.000419     -0.000234
     -0.19060      2.99068     10.60721        -0.000330      0.000201      0.000376
      6.92879     11.11868      2.38193        -0.000529     -0.001670      0.000296
     -0.08144     -0.16745     12.44749        -0.000034     -0.000310     -0.000725
      5.54286     10.44251     12.46735         0.000294     -0.000392     -0.000180
     -0.09759     -0.10924      5.21183        -0.000289      0.000147      0.000434
      2.45205     11.27538     10.72148         0.000052      0.000202     -0.000143
     -0.43388      9.28363      6.90827         0.000052     -0.000516      0.000234
      2.45760      8.24137     12.49019         0.000216      0.000007     -0.000290
      0.77526      4.46877      0.13067        -0.001369      0.001379      0.001074
      3.36634      3.85706      2.30724         0.001129      0.000457      0.002409
      3.67867      0.61677      0.35253         0.001366     -0.000747     -0.000811
      6.80392      2.45800      0.19563         0.000179      0.001888      0.001668
      5.59851      1.25604      3.30838         0.001017      0.002757     -0.000442
      2.39478     11.40308      6.97240        -0.000182     -0.000292      0.000231
      0.17796      2.47816      2.90207        -0.004873      0.008525      0.000641
      5.54338      7.26009     10.61167        -0.000177     -0.000211     -0.000329
      5.43553     10.39856      8.88454        -0.000396     -0.000724      0.000095
      2.66286      1.97457      5.18229         0.001022      0.001774     -0.001350
     -0.46091      9.21272     10.60978         0.000101     -0.000129      0.000373
      6.92709      5.33988      2.05503         0.002172     -0.003284      0.000097
     -0.22195      6.05355     12.45305        -0.000431      0.000048     -0.000671
      0.48463      5.01051      6.96539         0.000083     -0.000947      0.000326
      4.88492      2.12991      8.84314        -0.002986     -0.002174     -0.003235
      4.06961      9.28264      4.25469         0.002707      0.001212     -0.001837
      0.22758     11.34580      6.96101        -0.001329      0.000506      0.001355
      4.78983      8.33198      8.88598        -0.003532     -0.001577      0.003074
      4.27297      2.81151      4.01741        -0.000284      0.004729     -0.000444
     -0.22479      6.04468      5.02096        -0.000444     -0.000546      0.000034
      5.72390      1.08243      6.95732         0.000028      0.000014     -0.000590
      2.97032     10.70640      2.75025         0.001574     -0.001623      0.000198
      5.73876      1.01587     10.67346         0.000044      0.000217     -0.000119
      5.56145      7.30420      6.95257        -0.000100     -0.000199     -0.000633
      5.51768      4.35134      5.18111        -0.000023     -0.000262     -0.001586
      2.49208      8.26807      8.86531         0.000448     -0.000172     -0.000128
     -0.35913      6.13612      8.79956         0.000632     -0.000623     -0.000816
 -----------------------------------------------------------------------------------
    total drift:                               -0.006273      0.004666      0.001651
```

The levels, in eV, are:

```
on the mesh  k = 0.5000 0.5000 0.5000  highest filled 0.0911  lowest empty 2.9815
on the mesh  k = 0.0000 0.0000 0.0000  highest filled 0.0878  lowest empty 2.9657
at an edge   k = 0.0000 0.0000 0.5000  highest filled 0.0870  lowest empty 2.9666
at an edge   k = 0.3333 0.0000 0.0000  highest filled 0.0847  lowest empty 2.9681
```

The gap is 2.9657 − 0.0911 = 2.8746 eV.

At a target of 2.00 GPa the points were:

```
point 1
DAV:  13    -0.548232397522E+03    0.83577E-06   -0.78281E-06  3032   0.203E-02
   1 F= -.54823240E+03 E0= -.54823240E+03  d E =-.184549E-55
  in kB      15.59354    15.64840    15.83157     0.05495    -0.04665     0.00449
  largest force 66.8 meV/Å
point 2
DAV:  10    -0.547994892440E+03    0.14922E-05   -0.83990E-06  4000   0.392E-02
   1 F= -.54799489E+03 E0= -.54799489E+03  d E =-.145924E-12
  in kB      18.68431    18.72970    18.82904    -0.01057    -0.02444     0.01757
  largest force 16.8 meV/Å
point 3
DAV:   8    -0.547992613234E+03    0.11918E-05   -0.11305E-05  4000   0.223E-02
   1 F= -.54799261E+03 E0= -.54799261E+03  d E =-.211114E-49
  in kB      18.73552    18.78092    18.84842    -0.02157    -0.02416     0.02264
  largest force 10.4 meV/Å
point 4
DAV:  10    -0.548005323790E+03    0.21201E-05   -0.59781E-06  3192   0.175E-02
   1 F= -.54800532E+03 E0= -.54800532E+03  d E =-.509132E-44
  in kB      18.46078    18.48625    18.59470     0.00000    -0.02637     0.02409
  largest force 10.5 meV/Å
point 5
DAV:   8    -0.548007376004E+03    0.10972E-05   -0.36439E-06  3040   0.128E-02
   1 F= -.54800738E+03 E0= -.54800738E+03  d E =-.113347E-41
  in kB      18.47626    18.52761    18.58250     0.00016    -0.02721     0.03540
  largest force 7.6 meV/Å
```

The last point's cell, positions and forces are:

```
  volume of cell :     1504.17
      direct lattice vectors                 reciprocal lattice vectors
     8.789649728  0.101108360  0.027372922     0.113707570  0.003289023  0.007954716
    -0.352534615 12.325868216 -0.057099513    -0.000959800  0.081142027  0.008481542
    -0.928923024 -1.462127657 13.882902266    -0.000228145  0.000327247  0.072050248

 POSITION                                       TOTAL-FORCE (eV/Angst)
 -----------------------------------------------------------------------------------
      4.85603     10.72534      0.53241         0.002025      0.007231      0.001235
      4.99260      4.58624      0.27211        -0.000085     -0.004088      0.000561
      7.92881      9.49185      1.35189        -0.000104      0.001055      0.000305
      7.82153      4.01586     12.18821        -0.000125     -0.000492     -0.000049
      2.18939     -0.06389     12.33460         0.000684     -0.000829     -0.001012
      7.97025      3.58705      1.45040         0.000646     -0.000171      0.000351
      7.57120     10.18355     12.19326         0.000519     -0.000077     -0.000120
      2.06131      6.12172     12.40785         0.000745     -0.000575     -0.000560
      5.73574      4.19237     12.28736         0.000448      0.000129     -0.000126
      2.71792      5.03915     10.75799        -0.001374      0.000885     -0.000365
     -0.21042      2.90222      6.90451         0.001304      0.000483     -0.000154
      2.58995      2.00845     12.25962        -0.001176     -0.000954     -0.000430
      0.60412     10.65313      0.10959        -0.000632     -0.000780      0.000359
      3.42898      6.78612      0.44346         0.000738     -0.001304     -0.002716
      5.36475     10.43783      5.42577        -0.000732     -0.001103     -0.001405
      6.56061      8.58843      0.02220         0.000163     -0.000864      0.000441
      5.27857      7.79276      3.16024        -0.002525      0.000786      0.001298
      2.68512      2.00741      8.76323         0.000106      0.000310      0.000330
      2.66573      5.03920      7.00103        -0.000150      0.000282     -0.001084
      0.40460      8.07904      2.33015        -0.000491      0.001206      0.002455
      5.52982      4.16156      8.77636         0.000387     -0.000003     -0.000296
      2.49486      8.11730      5.24657        -0.001829      0.001477      0.000916
     -0.12917     -0.10744      8.72291         0.000862     -0.000120      0.000760
     -0.17957      2.94784     10.50903        -0.000336      0.000025      0.001012
      6.90186     11.02541      2.38427        -0.001141     -0.002107      0.000152
     -0.09797     -0.15289     12.35425         0.000250      0.000244      0.000941
      5.48713     10.32942     12.38793         0.000649      0.000482      0.000897
     -0.07821     -0.11979      5.15476        -0.000644     -0.000322      0.001231
      2.45978     11.17321     10.62478        -0.000085      0.000442      0.000946
     -0.39746      9.16264      6.83251         0.000808      0.000740      0.000591
      2.47439      8.19478     12.38421        -0.001395      0.000112     -0.000877
      0.78890      4.44202      0.12663        -0.000788     -0.000875     -0.000719
      3.30701      3.91902      2.34687         0.000739     -0.000240      0.001392
      3.62388      0.64646      0.37213         0.001556     -0.001530     -0.000665
      6.73034      2.44042      0.17557         0.000772     -0.001024     -0.000433
      5.55694      1.27720      3.25007         0.001691     -0.000771     -0.000514
      2.43500     11.27983      6.90829        -0.001068     -0.000000     -0.000916
      0.21651      2.37740      2.84295         0.000687     -0.000005     -0.000825
      5.52214      7.18036     10.54962         0.000815      0.000711     -0.000601
      5.41673     10.31903      8.81949         0.000657     -0.000721     -0.000157
      2.64285      1.94471      5.15969         0.001060     -0.000604     -0.000402
     -0.43035      9.11762     10.51166         0.000415     -0.000587      0.001614
      6.87852      5.28745      2.06982         0.000139     -0.000622      0.000525
     -0.22279      6.01231     12.34237         0.000250      0.000096     -0.001379
      0.50731      4.94299      6.90550         0.000018      0.000742     -0.002732
      4.84635      2.10934      8.78019        -0.000353      0.001008      0.000367
      4.04965      9.21284      4.23656        -0.004109      0.000215     -0.000140
      0.26873     11.22098      6.89391        -0.001635      0.002565      0.001928
      4.77243      8.25457      8.82553         0.000388      0.000177     -0.000756
      4.23972      2.81597      4.00524         0.000787      0.001739     -0.001543
     -0.18359      5.96863      4.95291         0.000171      0.000645     -0.000622
      5.68719      1.07120      6.89283         0.000186     -0.001303     -0.000141
      2.92344     10.67175      2.78606        -0.000266      0.000742      0.000246
      5.70006      0.99427     10.60510         0.000519     -0.000861     -0.000198
      5.54130      7.24061      6.88643        -0.000732     -0.000435      0.000233
      5.51630      4.31900      5.17472         0.001125     -0.000903      0.000797
      2.47839      8.18701      8.79455        -0.000660     -0.000256     -0.000251
     -0.33993      6.07249      8.73123         0.000131     -0.000003      0.000307
 -----------------------------------------------------------------------------------
    total drift:                               -0.001621      0.010548      0.010661
```

The levels, in eV, are:

```
on the mesh  k = 0.5000 0.5000 0.5000  highest filled 0.3287  lowest empty 3.1844
on the mesh  k = 0.0000 0.0000 0.0000  highest filled 0.3239  lowest empty 3.1681
at an edge   k = 0.0000 0.0000 0.5000  highest filled 0.3229  lowest empty 3.1689
at an edge   k = 0.3333 0.0000 0.0000  highest filled 0.3210  lowest empty 3.1724
```

The gap is 3.1681 − 0.3287 = 2.8394 eV.

Together, the points are:

| pressure (GPa) | volume (Å³/atom) | energy (meV/atom) | a, b, c (Å) | space group | gap (eV) | Al–Cl (Å) | Na–Br (Å) | Na–Cl (Å) | Ti–Br (Å) | Ti–Cl (Å) |
| --- | --- | --- | --- | --- | --- | --- | --- | --- | --- | --- |
| 0.000 | 29.995 | 0.00 | 9.2832, 12.9695, 14.5699 | P1 | 2.992 | 2.1613 | 3.0370 | 2.8028 | 2.3222 | 2.1723 |
| 0.494 | 28.492 | 2.18 | 9.1051, 12.7506, 14.3509 | P1 | 2.946 | 2.1584 | 3.0077 | 2.7777 | 2.3192 | 2.1702 |
| 1.488 | 26.609 | 13.37 | 8.8745, 12.4469, 14.0859 | P1 | 2.875 | 2.1535 | 2.9802 | 2.7465 | 2.3136 | 2.1663 |
| 1.982 | 25.934 | 20.68 | 8.7903, 12.3310, 13.9906 | P1 | 2.839 | 2.1512 | 2.9693 | 2.7359 | 2.3109 | 2.1646 |

By 1.98 GPa the crystal's lengths have changed by -4.73% on average, and its mean bond lengths by -0.46% for Al–Cl, -2.23% for Na–Br, -2.39% for Na–Cl, -0.49% for Ti–Br and -0.36% for Ti–Cl. The columns of bonds follow the same pairs of atoms at every pressure, those that at rest are within 1.2 times an atom's nearest distance and under 1 Å longer than the sum of the covalent radii, or else under 1.1 times that sum, counting only a cation's distances to anions. No kind of bond shortens nearly as much as the cell, so the volume is lost largely by bending or from the spaces between the polyhedra.

The Birch–Murnaghan equation of third order is P = (3K/2)(x⁷ − x⁵)[1 + (3/4)(K′ − 4)(x² − 1)], with x = (V₀/V)^(1/3). With V₀ held at 29.995 Å³/atom, a fit to 4 points gives K = 7.91 ± 0.04 GPa and K′ = 7.76 ± 0.10, where the error bars are the standard errors of the fit. It returns the pressures 0.000 0.495 1.486 1.982 GPa, and misses none by more than 0.001. A single crystal under pressure has the same stress everywhere, so K should equal Reuss's bound from the elastic tensor, which is 8.0 GPa.

The parabola through the three points nearest to zero pressure gives the gap a slope of -98.4 ± 8.6 meV/GPa. Against the logarithm of the volume the slope, which is the gap's deformation potential, is +0.81 ± 0.05 eV. The error bar is the largest change as further points join the fit.

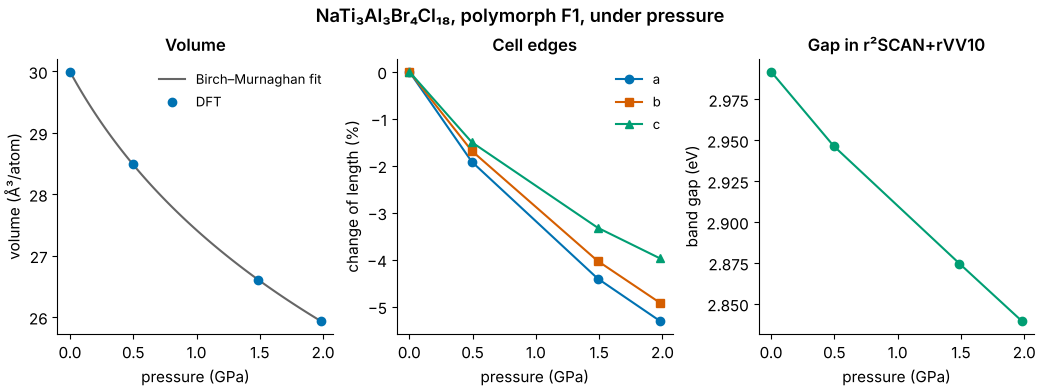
The volume of polymorph F1 against pressure (left), and the change in its cell's edges (middle) and its gap in DFT (right). That is the conventional P1 cell of these runs, whose a, b and c at rest are 9.28, 12.97 and 14.57 Å. At 1.98 GPa the volume is 13.5% smaller than at rest.

### As a strained film

The (0 0 1) planes are the lattice's most widely spaced, with the normal (0.00, 0.00, 1.00), and are the one orientation tried for a film. That plane is stretched or squeezed equally in all directions, as a substrate would hold it, with a positive misfit for a stretch, while the atoms, the thickness and the tilt of the cell's third axis relax. The cell is bulk crystal, with no surface or interface.

At a misfit of -2.0% the points were:

```
point 1
DAV:  13    -0.549121074980E+03    0.55494E-06   -0.39700E-06  2808   0.177E-02
   1 F= -.54912107E+03 E0= -.54912107E+03  d E =-.136673E-10
  in kB       1.44302     1.18018    -1.71500     0.86630    -0.05274     0.06907
  largest force 28.0 meV/Å
point 2
DAV:  13    -0.549133152268E+03   -0.98447E-07   -0.20304E-06  2632   0.154E-02
   1 F= -.54913315E+03 E0= -.54913315E+03  d E =-.827072E-43
  in kB       1.80133     1.53046    -1.29171     0.93499     0.00906     0.05048
  largest force 18.8 meV/Å
point 3
DAV:  11    -0.549136993511E+03   -0.12793E-05   -0.10926E-05  3368   0.175E-02
   1 F= -.54913699E+03 E0= -.54913699E+03  d E =-.422178E-38
  in kB       2.01444     1.67864    -1.12015     0.87085    -0.00997     0.05100
  largest force 18.9 meV/Å
point 4
DAV:  12    -0.549137849858E+03   -0.16300E-05   -0.69409E-06  4152   0.221E-02
   1 F= -.54913785E+03 E0= -.54913785E+03  d E =-.172162E-35
  in kB       2.01898     1.60254    -1.29539     0.78028    -0.04428     0.03124
  largest force 64.6 meV/Å
point 5
DAV:  12    -0.549138797043E+03    0.18763E-06   -0.15103E-05  3632   0.177E-02
   1 F= -.54913880E+03 E0= -.54913880E+03  d E =-.103103E-34
  in kB       2.16667     1.88358    -1.05906     0.78760    -0.01279     0.05833
  largest force 11.2 meV/Å
point 6
DAV:  11    -0.549139625926E+03   -0.14020E-05   -0.28531E-05  4552   0.174E-02
   1 F= -.54913963E+03 E0= -.54913963E+03  d E =-.614745E-34
  in kB       2.31653     2.04551    -1.03390     0.69873    -0.02116     0.04118
  largest force 22.2 meV/Å
point 7
DAV:   8    -0.549139867496E+03    0.19636E-05   -0.18739E-06  3016   0.138E-02
   1 F= -.54913987E+03 E0= -.54913987E+03  d E =-.430129E-33
  in kB       2.21971     1.93366    -1.10307     0.75025    -0.02303     0.04202
  largest force 8.1 meV/Å
```

The last point's cell, positions and forces are:

```
  volume of cell :     1700.63
      direct lattice vectors                 reciprocal lattice vectors
     9.097511665  0.001365716  0.000059364     0.109919456  0.004394586  0.007803247
    -0.509194665 12.699932899  0.020434326    -0.000011868  0.078727988  0.007526369
    -0.988504048 -1.407076394 14.716866379    -0.000000427 -0.000109331  0.067938766

 POSITION                                       TOTAL-FORCE (eV/Angst)
 -----------------------------------------------------------------------------------
      4.98414     10.98175      0.37015         0.006120     -0.002733     -0.002543
      5.18823      4.64511      0.19397        -0.001212      0.000467     -0.002027
      8.02020      9.79317      1.43590        -0.003931     -0.001766     -0.004466
     -1.04676      4.09217     12.97896        -0.003070     -0.000821     -0.001959
      2.28013     -0.09308     13.11015         0.001281      0.000816     -0.000700
      8.18805      3.63037      1.46812         0.000490     -0.000730     -0.001541
      7.74939     10.43619     13.00380        -0.001599     -0.000795     -0.000906
      2.05983      6.27419     13.23261         0.000415     -0.000589      0.000369
      5.96442      4.35329     13.04885         0.000392      0.000163      0.001453
      2.74143      5.20472     11.57838         0.000814      0.000160     -0.000042
     -0.29724      3.12949      7.42606        -0.001227     -0.005540      0.002002
      2.62473      1.99869     13.07011        -0.001312     -0.000894      0.000433
      0.46426     10.90501      0.14182         0.001785     -0.000489     -0.002230
      3.55132      6.85721      0.41699        -0.001388      0.000517     -0.001278
      5.27982     10.76479      5.69017         0.002172      0.002873      0.001533
      6.72638      8.80873      0.07302         0.001790      0.000295      0.000312
      5.44089      7.93294      3.55378         0.003581     -0.003579     -0.002699
      2.77709      2.10713      9.36220        -0.000726     -0.001400      0.000938
      2.55579      5.24349      7.47506         0.001255      0.000405      0.001584
      0.10538      8.55169      2.62389         0.002990     -0.002562      0.003039
      5.60456      4.24552      9.32587        -0.000362      0.000351     -0.000325
      2.52736      8.47859      5.52376        -0.000930     -0.001652      0.000157
     -0.14283     -0.06555      9.21268        -0.000372     -0.000247     -0.000126
     -0.25092      3.11809     11.32983         0.000663     -0.000689      0.001276
      6.95544     11.38008      2.36039        -0.003214      0.005860      0.001458
     -0.02041     -0.18645     13.13963         0.000074      0.001130      0.001358
      5.66341     10.68819     13.14029         0.000596      0.000569      0.000025
     -0.19210     -0.06402      5.63678        -0.001076      0.001897     -0.002398
      2.39925     11.53443     11.46070        -0.000207      0.000165      0.000103
     -0.56621      9.57433      7.41297         0.000369     -0.001182     -0.001513
      2.40592      8.36735     13.19691        -0.001369     -0.000435     -0.000574
      0.71903      4.53384      0.12749         0.003418     -0.002748     -0.001462
      3.50715      3.83676      2.36619        -0.001068      0.000972     -0.000600
      3.83120      0.50661      0.28410        -0.001161      0.000157     -0.000305
      6.96512      2.47593      0.17031        -0.000446     -0.002856     -0.000879
      5.69279      1.31130      3.58686        -0.000174     -0.001013     -0.000161
      2.24019     11.70888      7.39999         0.000523      0.000541     -0.002043
      0.14811      2.55057      2.90315         0.001201     -0.000363      0.003082
      5.53897      7.47013     11.13524        -0.000082      0.000455      0.000253
      5.45037     10.58603      9.37844        -0.000348      0.000406     -0.000669
      2.68651      2.09472      5.34072        -0.001817      0.000018      0.000853
     -0.57894      9.45030     11.34765         0.000228      0.000041      0.001316
      7.08152      5.31838      2.12093        -0.004485      0.006604      0.001165
     -0.23740      6.17217     13.18529         0.000356      0.001437      0.001576
      0.38744      5.18741      7.42536         0.004005      0.001035      0.001818
      4.94513      2.17908      9.32554         0.003440     -0.002218      0.000523
      4.13473      9.42821      4.43486        -0.002258     -0.000523      0.001379
      0.07028     11.64880      7.43505         0.000772     -0.000816     -0.000995
      4.78329      8.52191      9.39058         0.001596     -0.000376      0.000711
      4.32773      2.88951      4.17884        -0.004156     -0.000517      0.000152
     -0.35835      6.23872      5.49210        -0.000763      0.001346     -0.002736
      5.74141      1.13673      7.40791         0.000478     -0.000232      0.000187
      3.12159     10.69838      2.74158        -0.002047      0.002400     -0.000995
      5.82342      1.07522     11.16158        -0.000223     -0.000082      0.000671
      5.55095      7.47019      7.46220         0.000572     -0.000581      0.000690
      5.46705      4.47441      5.40496         0.002210      0.001851      0.001994
      2.47519      8.49341      9.38921        -0.000492      0.001470     -0.000835
     -0.43676      6.28395      9.29551        -0.002069      0.004025      0.004600
 -----------------------------------------------------------------------------------
    total drift:                                0.004833     -0.008728     -0.000781
```

The levels, in eV, are:

```
on the mesh  k = 0.5000 0.0000 0.5000  highest filled -0.7038  lowest empty 2.2169
on the mesh  k = 0.5000 0.0000 0.0000  highest filled -0.7043  lowest empty 2.2165
at an edge   k = 0.0000 0.0000 0.5000  highest filled -0.7178  lowest empty 2.2178
at an edge   k = 0.3333 0.0000 0.0000  highest filled -0.7132  lowest empty 2.2164
```

The gap is 2.2164 − (-0.7038) = 2.9202 eV.

At a misfit of +2.0% the points were:

```
point 1
DAV:  13    -0.549131007606E+03    0.30737E-06   -0.58429E-06  2888   0.175E-02
   1 F= -.54913101E+03 E0= -.54913101E+03  d E =-.924606E-42
  in kB      -3.25990    -3.24586    -0.39753    -0.30598    -0.00217     0.03222
  largest force 28.8 meV/Å
point 2
DAV:  11    -0.549141969418E+03    0.27877E-05   -0.13380E-05  3880   0.205E-02
   1 F= -.54914197E+03 E0= -.54914197E+03  d E =-.148728E-37
  in kB      -3.71732    -3.54450    -1.05439    -0.38545    -0.08154     0.03745
  largest force 30.3 meV/Å
point 3
DAV:  11    -0.549144216730E+03    0.57838E-06   -0.43359E-06  2936   0.112E-02
   1 F= -.54914422E+03 E0= -.54914422E+03  d E =-.568309E-36
  in kB      -3.73247    -3.52196    -1.08797    -0.37862    -0.05912     0.03851
  largest force 20.5 meV/Å
point 4
DAV:  11    -0.549145152719E+03    0.16229E-05   -0.95840E-06  4096   0.199E-02
   1 F= -.54914515E+03 E0= -.54914515E+03  d E =-.116529E-34
  in kB      -4.08564    -3.77391    -1.35693    -0.33696    -0.02425     0.00135
  largest force 49.5 meV/Å
point 5
DAV:  11    -0.549145060289E+03   -0.23764E-05   -0.22586E-05  4216   0.167E-02
   1 F= -.54914506E+03 E0= -.54914506E+03  d E =-.116551E-35
  in kB      -3.68565    -3.45373    -0.98682    -0.37445    -0.02590     0.04687
  largest force 12.4 meV/Å
point 6
DAV:  10    -0.549145749431E+03    0.29629E-06   -0.19765E-05  4912   0.198E-02
   1 F= -.54914575E+03 E0= -.54914575E+03  d E =-.127507E-35
  in kB      -3.77016    -3.50602    -0.97951    -0.36666    -0.00133     0.04968
  largest force 25.8 meV/Å
point 7
DAV:   8    -0.549145874989E+03    0.27400E-05   -0.30593E-06  3416   0.246E-02
   1 F= -.54914587E+03 E0= -.54914587E+03  d E =-.154750E-35
  in kB      -3.79200    -3.51984    -1.00147    -0.36050    -0.02056     0.03557
  largest force 9.6 meV/Å
```

The last point's cell, positions and forces are:

```
  volume of cell :     1784.15
      direct lattice vectors                 reciprocal lattice vectors
     9.468882252  0.001467886  0.002096024     0.105606646  0.004246652  0.008050833
    -0.529978575 13.218280027 -0.020392434    -0.000013506  0.075664643  0.008022317
    -1.026056316 -1.511743441 14.256687120    -0.000015546  0.000107605  0.070152814

 POSITION                                       TOTAL-FORCE (eV/Angst)
 -----------------------------------------------------------------------------------
      5.25604     11.39751      0.08459         0.000634     -0.000369      0.001817
      5.46194      4.81326      0.01280        -0.000953     -0.000214     -0.000573
      8.26435     10.39962      1.47303         0.001387      0.000559      0.000414
     -1.02233      4.21428     12.58650         0.000357     -0.000923      0.000658
      2.40558     -0.22345     12.69585         0.000300      0.000104      0.000324
      8.45576      3.91966      1.51304        -0.000244     -0.000693      0.000561
     -1.32034     10.84047     12.58877        -0.000561      0.000593      0.001354
      2.17276      6.36873     12.82931         0.000363     -0.000303     -0.000036
      6.37123      4.57794     12.60952        -0.000712      0.000593      0.000236
      2.87467      5.30818     11.17317        -0.001453      0.000499     -0.000579
     -0.31044      3.31632      7.17674        -0.000753      0.001507     -0.002385
      2.67513      1.88487     12.68952        -0.000251      0.000077      0.000242
      0.44785     11.39614      0.20912         0.000147     -0.000890     -0.000991
      3.79541      7.02636      0.43089        -0.001121     -0.000976      0.001411
      5.33396     11.16480      5.43610        -0.000416      0.002311     -0.000429
      7.11815      9.26601      0.08804        -0.001872     -0.000919     -0.000455
      5.74267      8.25275      3.45790         0.001689      0.000007      0.001306
      2.99862      2.13839      8.99355        -0.000309     -0.000494      0.000202
      2.54705      5.43405      7.23043        -0.001830     -0.000805     -0.003029
     -0.10853      9.33480      2.89146         0.000240     -0.002191     -0.001123
      5.81526      4.30339      8.97104        -0.001632     -0.001013      0.000510
      2.69549      8.72375      5.26521        -0.003316      0.003630      0.003708
     -0.15555     -0.12852      8.92367        -0.000312     -0.000045      0.001574
     -0.22567      3.19292     10.96576        -0.001301      0.000887     -0.000234
      7.07855     12.02073      2.15549        -0.001033     -0.001248      0.001354
      0.10224     -0.32722     12.77689        -0.000496      0.000276     -0.000136
      6.07146     11.19641     12.68565        -0.000195      0.000024     -0.000205
     -0.21599     -0.12174      5.37894         0.001139      0.000548     -0.002749
      2.50425     11.95322     10.98212        -0.000363     -0.000478      0.000436
     -0.59704     10.00792      7.09528         0.000452     -0.002140     -0.000824
      2.43225      8.48010     12.78871        -0.000092      0.001007      0.001516
      0.70070      4.71686      0.20163         0.000450      0.001982      0.000082
      3.67271      3.85868      2.16848         0.001837      0.001055      0.000638
      4.08344      0.41491      0.26949        -0.000320      0.000792      0.000639
      7.30067      2.67804      0.22792        -0.000494     -0.000182     -0.001694
      5.82205      1.37043      3.46714         0.002295      0.001480     -0.000702
      2.21440     12.15411      7.06664         0.001482     -0.001156      0.000597
     -0.01562      2.95720      3.06918         0.000699      0.000878      0.000374
      5.70332      7.82168     10.83129         0.000593     -0.001203     -0.000730
      5.63908     10.91563      9.04024         0.000645     -0.002132      0.001770
      2.80731      2.19777      5.18481         0.000767     -0.000653     -0.000107
     -0.56720      9.79347     10.96325        -0.000069      0.000519     -0.000688
      7.30207      5.63544      1.98793        -0.001519      0.000602      0.001366
     -0.12685      6.25833     12.84229        -0.000942      0.001422     -0.001469
      0.37493      5.37845      7.18531        -0.000471     -0.002881     -0.009143
      5.16774      2.22916      8.99817        -0.001557     -0.001409     -0.002821
      4.31342      9.70036      4.20946        -0.002684      0.008603     -0.001540
      0.04208     12.08504      7.11379         0.004505     -0.001388      0.000961
      4.97328      8.84743      9.05871         0.000588     -0.003385      0.002559
      4.46256      2.96515      4.01907         0.002327      0.001725     -0.001647
     -0.38324      6.44971      5.26986         0.000855     -0.001687      0.001775
      6.01039      1.13022      7.13393        -0.000309      0.000968      0.000982
      3.33267     10.80334      2.38935         0.002585     -0.002823      0.004397
      6.02057      1.15218     10.86710        -0.000001      0.000432     -0.000461
      5.81046      7.74628      7.18816         0.000288     -0.000330      0.000545
      5.61219      4.59069      5.19220        -0.000120     -0.000333     -0.000675
      2.66102      8.78959      9.01074         0.000591      0.000499      0.000653
     -0.46496      6.50864      9.03590         0.000491     -0.000313      0.000463
 -----------------------------------------------------------------------------------
    total drift:                               -0.008790     -0.004422     -0.009929
```

The levels, in eV, are:

```
on the mesh  k = 0.0000 0.0000 0.5000  highest filled -1.1056  lowest empty 1.9374
on the mesh  k = 0.5000 0.0000 0.0000  highest filled -1.1303  lowest empty 1.9339
at an edge   k = 0.0000 0.0000 0.5000  highest filled -1.1056  lowest empty 1.9372
at an edge   k = 0.3333 0.0000 0.0000  highest filled -1.1230  lowest empty 1.9345
```

The gap is 1.9339 − (-1.1056) = 3.0395 eV.

The stress that the unstrained cell keeps does work on any strain, which would favour one sign. So the strain energy is the energy less V₀ σ₀:ε, where ε is the whole strain of the relaxed cell. Together, the points are:

| misfit (%) | energy (meV/atom) | strain energy (meV/atom) | from the elastic tensor (meV/atom) | mean tension in the plane (GPa) | strain along the normal (%) | space group | gap (eV) |
| --- | --- | --- | --- | --- | --- | --- | --- |
| -2.0 | 1.15 | 1.18 | 1.11 | -0.323 | 1.79 | P1 | 2.920 |
| 0.0 | 0.00 | 0.00 | 0.00 | 0.000 | 0.00 | P1 | 2.992 |
| 2.0 | 1.05 | 1.03 | 1.11 | 0.255 | -1.43 | P1 | 3.039 |

The elastic tensor gives this plane a biaxial modulus M of 14.9 GPa, an energy of M e² per volume, and a strain along the normal of -0.77 e. The strain energies depart from that as the response stops being linear.

A strain can split a band edge or change which band it is, so the gap's slope is given for each side, from the unstrained point and the nearest other. For each 1% by which the misfit rises it is +36 meV when squeezed and +24 meV when stretched.

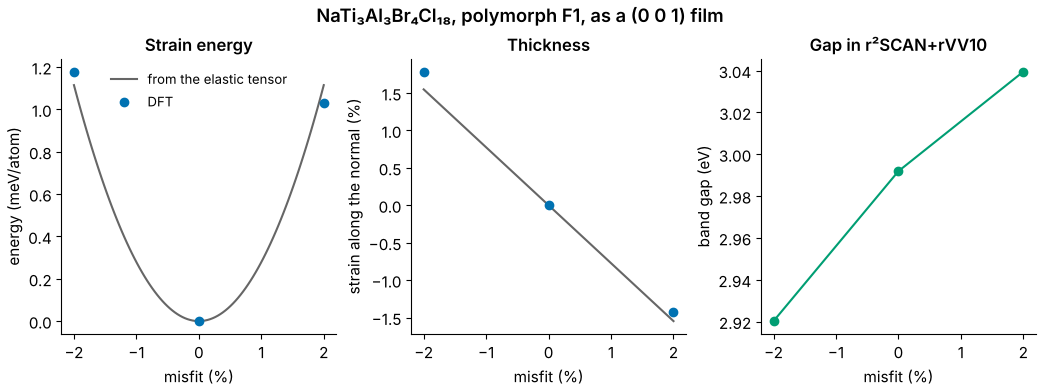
The strain energy of polymorph F1 when its (0 0 1) plane is stretched or squeezed equally in all directions (left), and its strain along the normal (middle) and its gap in DFT (right). The grey lines are what the elastic tensor predicts.

### How far to trust it

The error bars are those of the fits, and leave out the functional's error and the effect of temperature. These runs follow this polymorph alone, in its own cell and symmetry, so they would miss most transitions. These gaps are those of r²SCAN+rVV10, which are usually too small, so their changes mean more than their sizes.

## Ideal strength of NaTi3Al3Br4Cl18, polymorph F1

The ideal strength is the highest stress that a perfect crystal bears before it gives way. A real one fails at its flaws far sooner, but the ideal strength sets the limit, and shows which bonds go first and whether shear or tension is the easier way to fail.

This polymorph has several orderings, and the values are for one of them: F1-1070, 58 atoms in P1, standing for 47% of the weight at 300 K.

The settings and the unstrained structure are those of the elastic constants: VASP with plane waves up to 600 eV and r²SCAN+rVV10, in a cell of 58 atoms with a 2×2×2 k-mesh. There is no spin polarisation or spin–orbit coupling. A load is applied in steps, each to the last one's relaxed cell. One strain is imposed, and the other five and the atoms relax until those stresses match the unstrained cell's, to forces under 10 meV/Å, or 20 after eight points. A relaxation starts from a guess in the open learned potential PET-OMat, where that stays near the start. That guess could break a bond too soon, so where the stress falls by over 3% straight after its highest, the step is done again without it. A load ends once its stress has fallen by about 2% from its highest, or after twelve steps, or at a step that doesn't settle. So only the first peak is found, which may be a slip or a change of structure rather than a fracture. The first pull is across the most widely spaced planes. The shear slides the most widely spaced planes along their shortest repeat, in one sense only. The cell keeps whatever symmetry the load leaves it, so a weaker way of failing that breaks that symmetry, or needs a larger cell, would be missed. The numbers of k-points and of points in the Fourier grids stay as they were, so along a stretch the k-mesh gets finer and the grids coarser.

For each point the listings have VASP's last cycle, its energy in eV and its stress, and then the largest force. The stress is in kbar, in the order xx, yy, zz, xy, yz, zx, and is positive in compression. In the tables it is multiplied by −0.1 and resolved on the load. It is the true stress, and the strain is the engineering one. Normal stresses first have the finite basis's offset taken off, which is 0.112 GPa, with tension positive, times the unstrained volume over the cell's own. The unstrained cell keeps a stress of 0.004 -0.002 -0.005 0.003 -0.004 0.000 GPa, with tension positive and in the order xx, yy, zz, yz, xz, xy. Indices are the conventional cell's, and Cartesian directions refer to the frame that has x along a and y in the plane of a and b. The unstrained cell's last point was:

```
DAV:  14    -0.549206839021E+03   -0.13461E-08   -0.13373E-08  2164   0.113E-03
   1 F= -.54920684E+03 E0= -.54920684E+03  d E =-.146794E-36
  in kB      -1.16119    -1.10297    -1.06908    -0.00184    -0.02802     0.03629
```

Gaps are followed on the k-mesh alone, whose points are in the calculated cell's reciprocal vectors, so the true one may be smaller.

The levels, in eV, are:

```
on the mesh  k = 0.0000 0.0000 0.5000  highest filled -0.9111  lowest empty 2.0837
on the mesh  k = 0.5000 0.0000 0.0000  highest filled -0.9204  lowest empty 2.0808
```

The gap is 2.0808 − (-0.9111) = 2.9919 eV.

### The pull across (0 0 1)

In Cartesian axes the pull is along (0.00, 0.00, 1.00). Each step adds a strain of 4% to the last cell. Step 4, where the stress falls, started without a guess.

Step 1:

```
point 1
DAV:  13    -0.549096153564E+03   -0.41568E-07   -0.70600E-06  3032   0.186E-02
   1 F= -.54909615E+03 E0= -.54909615E+03  d E =-.551156E-41
  in kB      -0.87258    -0.85198    -3.83646    -0.01155    -0.07757     0.07147
  largest force 29.1 meV/Å
point 2
DAV:  11    -0.549116720627E+03    0.10190E-05   -0.98292E-06  3856   0.217E-02
   1 F= -.54911672E+03 E0= -.54911672E+03  d E =-.212287E-27
  in kB      -1.36609    -1.31219    -4.21340    -0.00015    -0.01485     0.06519
  largest force 39.8 meV/Å
point 3
DAV:  11    -0.549125493148E+03    0.11943E-05   -0.54699E-06  3664   0.168E-02
   1 F= -.54912549E+03 E0= -.54912549E+03  d E =-.661305E-25
  in kB      -1.37648    -1.40542    -4.29412     0.05135    -0.01854     0.07906
  largest force 37.8 meV/Å
point 4
DAV:  12    -0.549132530057E+03   -0.14942E-05   -0.13975E-05  4064   0.171E-02
   1 F= -.54913253E+03 E0= -.54913253E+03  d E =-.109708E-25
  in kB      -1.47223    -1.57334    -4.51560     0.08532    -0.00479     0.04561
  largest force 53.5 meV/Å
point 5
DAV:  10    -0.549134354979E+03   -0.44088E-06   -0.63517E-06  3176   0.166E-02
   1 F= -.54913435E+03 E0= -.54913435E+03  d E =-.855056E-27
  in kB      -1.11504    -1.04494    -4.14456    -0.02330    -0.04660     0.02797
  largest force 16.0 meV/Å
point 6
DAV:   8    -0.549134704482E+03   -0.38770E-07   -0.35089E-06  3456   0.266E-02
   1 F= -.54913470E+03 E0= -.54913470E+03  d E =-.337740E-26
  in kB      -1.09067    -1.04000    -4.14936    -0.01451    -0.03809     0.03178
  largest force 13.0 meV/Å
point 7
DAV:  11    -0.549134771784E+03   -0.60291E-06   -0.72032E-06  3064   0.126E-02
   1 F= -.54913477E+03 E0= -.54913477E+03  d E =-.141666E-25
  in kB      -1.19191    -1.16863    -4.32955     0.05336    -0.02674     0.00514
  largest force 40.5 meV/Å
point 8
DAV:  10    -0.549134998332E+03   -0.16881E-06   -0.12706E-05  3528   0.157E-02
   1 F= -.54913500E+03 E0= -.54913500E+03  d E =-.829842E-26
  in kB      -1.13977    -1.08834    -4.21162     0.00343    -0.02703     0.02918
  largest force 10.5 meV/Å
point 9
DAV:  13    -0.549134997542E+03    0.57491E-07   -0.54805E-06  2936   0.179E-02
   1 F= -.54913500E+03 E0= -.54913500E+03  d E =-.150142E-42
  in kB      -1.15257    -1.09952    -4.22611     0.00730    -0.02729     0.02780
  largest force 6.6 meV/Å
```

The last point's cell, positions and forces are:

```
  volume of cell :     1770.65
      direct lattice vectors                 reciprocal lattice vectors
     9.193799000  0.047700700 -0.002516500     0.108751431  0.003783609  0.007659295
    -0.449570800 12.804130500  0.058183300    -0.000403014  0.078053206  0.007139196
    -1.010721700 -1.380191900 15.032655600     0.000019765 -0.000301468  0.066495496

 POSITION                                       TOTAL-FORCE (eV/Angst)
 -----------------------------------------------------------------------------------
      5.09884     11.04994      0.33654         0.001571     -0.001274     -0.000246
      5.27945      4.67230      0.13994        -0.001026      0.000502     -0.002055
      8.14990      9.92874      1.45747        -0.000209      0.000709      0.002625
     -1.02946      4.15599     13.28848         0.000551     -0.001168      0.000322
      2.30363     -0.08687     13.40530         0.000666     -0.000825      0.000024
      8.28789      3.74726      1.48309        -0.000356      0.000297     -0.000181
     -1.29972     10.54771     13.33935        -0.000385      0.000115     -0.000070
      2.11112      6.33278     13.54022        -0.000139      0.000200     -0.000551
      6.07752      4.47159     13.34616         0.000040     -0.000094      0.001307
      2.80313      5.27041     11.88461        -0.000876     -0.000377      0.001214
     -0.28758      3.22016      7.60461        -0.000032     -0.001220      0.000918
      2.64366      2.00789     13.37954        -0.000185      0.000152      0.000837
      0.51654     10.97363      0.16345        -0.001136     -0.000271      0.000690
      3.63711      6.88119      0.40314        -0.000293     -0.000087     -0.000102
      5.34254     10.92128      5.80306         0.001068      0.001084     -0.000173
      6.87950      8.91443      0.08993         0.000878      0.000493      0.002299
      5.56187      8.05940      3.70570         0.001512     -0.001065     -0.001742
      2.82694      2.18392      9.60009         0.000223     -0.000505      0.001113
      2.57113      5.33196      7.62899         0.000211      0.000543      0.000415
      0.13240      8.66916      2.68520        -0.003717      0.004252     -0.003393
      5.65904      4.32573      9.54468         0.000339      0.000432      0.000602
      2.61780      8.62051      5.63555        -0.000992     -0.000740      0.000028
     -0.15374     -0.02666      9.42138        -0.000172     -0.000122      0.001689
     -0.23946      3.17310     11.64112        -0.000051      0.000062      0.000802
      7.05659     11.51603      2.35034         0.001444     -0.002740     -0.002299
     -0.00015     -0.18717     13.44718        -0.000692     -0.000233      0.000869
      5.80885     10.86522     13.47244         0.001008     -0.000036      0.000986
     -0.22052     -0.02389      5.84651        -0.000101     -0.000735     -0.001424
      2.48255     11.65801     11.78420        -0.000428     -0.000378      0.001054
     -0.52786      9.71693      7.66661         0.000338     -0.000911     -0.001417
      2.45587      8.42847     13.51327        -0.000689     -0.000423      0.000700
      0.73661      4.57269      0.13238        -0.002199      0.000287      0.000844
      3.62308      3.83056      2.38247        -0.000519      0.000865     -0.000035
      3.89720      0.47462      0.25415        -0.000186      0.000215      0.000147
      7.09362      2.54267      0.19847         0.000819      0.002002      0.001311
      5.80718      1.37117      3.71734        -0.000458     -0.000786     -0.001023
      2.28382     11.85978      7.63081         0.001083     -0.001097     -0.001646
      0.15755      2.67951      2.96014        -0.000461     -0.000037     -0.003039
      5.62466      7.60645     11.37182         0.000356      0.000003      0.001378
      5.52447     10.71344      9.61290         0.001371      0.001645      0.000242
      2.75836      2.14659      5.39067        -0.001279     -0.000581      0.000546
     -0.54549      9.56139     11.67669         0.000036      0.000277      0.000754
      7.14847      5.43137      2.09141         0.001451     -0.002442     -0.000033
     -0.18974      6.22858     13.48971        -0.000075      0.000287      0.002135
      0.40003      5.27909      7.61416         0.001811      0.000368      0.001039
      4.99590      2.25880      9.54798         0.000347     -0.001035     -0.000223
      4.23047      9.55972      4.54062         0.000583     -0.000607     -0.001572
      0.11302     11.79187      7.67841        -0.000325      0.001283     -0.003584
      4.85988      8.64676      9.62246         0.000763     -0.000787     -0.000120
      4.40973      2.94489      4.24137        -0.001056      0.003220     -0.000169
     -0.37389      6.35537      5.70333        -0.000028      0.000491     -0.000994
      5.77617      1.21617      7.62169         0.000230     -0.000214     -0.000131
      3.24627     10.78004      2.79379        -0.000678      0.000192     -0.001235
      5.87439      1.16082     11.39132         0.000531     -0.000494      0.001269
      5.62270      7.59529      7.69027         0.000647      0.000228     -0.001079
      5.50259      4.56802      5.46769        -0.000062      0.000418     -0.000546
      2.54923      8.60149      9.63488        -0.001439      0.000878     -0.000050
     -0.39926      6.35250      9.51126         0.000368     -0.000215      0.000972
 -----------------------------------------------------------------------------------
    total drift:                               -0.000731     -0.006457     -0.002777
```

The levels, in eV, are:

```
on the mesh  k = 0.5000 0.5000 0.5000  highest filled -1.0142  lowest empty 1.9538
on the mesh  k = 0.5000 0.0000 0.0000  highest filled -1.0160  lowest empty 1.9329
```

The gap is 1.9329 − (-1.0142) = 2.9471 eV.

Step 2:

```
point 1
DAV:  13    -0.548399386263E+03   -0.10658E-05   -0.85180E-06  3392   0.173E-02
   1 F= -.54839939E+03 E0= -.54839939E+03  d E =-.668769E-12
  in kB      -9.16208   -11.37086   -30.17617     3.15393     0.02958    -0.76974
  largest force 876.9 meV/Å
point 2
DAV:  12    -0.548940688496E+03   -0.10441E-05   -0.69788E-06  3480   0.186E-02
   1 F= -.54894069E+03 E0= -.54894069E+03  d E =-.998876E-22
  in kB      -0.39041     0.01742    -3.52912    -0.45385     0.04724     0.25530
  largest force 161.7 meV/Å
point 3
DAV:  11    -0.548954067277E+03    0.86133E-07   -0.34288E-06  3000   0.193E-02
   1 F= -.54895407E+03 E0= -.54895407E+03  d E =-.234160E-19
  in kB      -1.16287    -1.11180    -6.46060     0.09104    -0.02179     0.03748
  largest force 30.5 meV/Å
point 4
DAV:   8    -0.548955623617E+03    0.18905E-05   -0.27494E-05  4736   0.328E-02
   1 F= -.54895562E+03 E0= -.54895562E+03  d E =-.127610E-18
  in kB      -1.14905    -1.12519    -6.23708     0.02826    -0.05802     0.01256
  largest force 19.1 meV/Å
point 5
DAV:  12    -0.548956576792E+03   -0.80105E-06   -0.13019E-05  3824   0.159E-02
   1 F= -.54895658E+03 E0= -.54895658E+03  d E =-.815398E-18
  in kB      -1.18161    -1.14455    -5.66433    -0.04247    -0.04411    -0.00184
  largest force 51.5 meV/Å
point 6
DAV:   8    -0.548957352264E+03    0.26141E-05   -0.18710E-05  4896   0.237E-02
   1 F= -.54895735E+03 E0= -.54895735E+03  d E =-.845605E-17
  in kB      -1.13560    -1.08312    -5.84598    -0.02729    -0.04281     0.03161
  largest force 9.5 meV/Å
```

The last point's cell, positions and forces are:

```
  volume of cell :     1806.79
      direct lattice vectors                 reciprocal lattice vectors
     9.113636494  0.092933220  0.013819099     0.109681923  0.003227902  0.007152689
    -0.381843684 12.672797529  0.136285122    -0.000813395  0.078815896  0.006394816
    -0.981276034 -1.277788785 15.623889343    -0.000089917 -0.000690356  0.063942442

 POSITION                                       TOTAL-FORCE (eV/Angst)
 -----------------------------------------------------------------------------------
      5.06659     10.91685      0.42481        -0.007286     -0.000736     -0.005682
      5.24474      4.59537      0.20322         0.002252     -0.003155      0.001768
      8.13806      9.85956      1.53166         0.000558      0.003435      0.000284
     -0.99946      4.17888     13.85762         0.000560      0.002046      0.002357
      2.29939      0.00521     13.95458        -0.004665      0.004605     -0.000213
      8.26621      3.66247      1.49001        -0.000973      0.005444     -0.002325
      7.88414     10.59721     13.95909        -0.001960      0.002182      0.001125
      2.13850      6.35595     14.09419        -0.005033      0.005179     -0.001958
      6.02461      4.51022     13.95181        -0.001075      0.000180      0.001396
      2.81262      5.31066     12.42303         0.002331     -0.001383     -0.003376
     -0.25385      3.23905      7.98772        -0.000771      0.000437     -0.000442
      2.68333      2.09175     13.93821         0.000116      0.001080      0.000105
      0.56848     10.83071      0.17780        -0.001259     -0.002743      0.002482
      3.61618      6.80134      0.37193         0.003862     -0.003197      0.008031
      5.38301     10.90354      6.03946         0.000644     -0.001842     -0.001273
      6.85867      8.80505      0.20154         0.001373     -0.000119      0.000190
      5.59603      8.06992      3.89635        -0.001126      0.001839      0.000131
      2.79841      2.24056     10.10331        -0.001319     -0.001138      0.000020
      2.61416      5.33541      7.99698        -0.001401      0.001655      0.000012
      0.21675      8.58408      2.75664        -0.002581      0.001844      0.002013
      5.62689      4.39221     10.03006         0.000469     -0.000143     -0.000462
      2.67964      8.60367      5.86255         0.000390      0.000387     -0.000518
     -0.11210      0.01684      9.77789        -0.002520      0.003842      0.004053
     -0.21758      3.21485     12.19571         0.001189     -0.001581     -0.003016
      7.04617     11.46200      2.40034         0.000273     -0.003359     -0.001688
     -0.00629     -0.09443     13.97390         0.000038     -0.000398      0.000009
      5.79565     10.82731     14.09965         0.000095     -0.002013      0.000933
     -0.23383      0.07254      6.19451        -0.000640      0.002929     -0.003925
      2.54715     11.62321     12.41072         0.001865     -0.002575     -0.005112
     -0.45427      9.66667      8.05808         0.000162      0.001288     -0.001431
      2.52273      8.44392     14.08923         0.000191      0.000867     -0.000206
      0.75376      4.49858      0.10731        -0.001367     -0.001805      0.002661
      3.63236      3.89224      2.54437        -0.001773      0.003317     -0.005080
      3.82473      0.47186      0.22866         0.004353     -0.004490      0.006244
      7.04614      2.48432      0.20486        -0.000868      0.002271     -0.001735
      5.85459      1.47807      3.91507        -0.000237      0.001978      0.000574
      2.36222     11.80883      8.00206        -0.000765      0.001315     -0.000578
      0.27009      2.50549      2.87754         0.000899     -0.001427      0.004056
      5.65422      7.61063     11.82837        -0.000638     -0.001784      0.004887
      5.54728     10.71281     10.07870         0.000177     -0.000838     -0.000627
      2.77124      2.18444      5.54167        -0.000170      0.000112      0.000745
     -0.47915      9.54070     12.26772         0.001826     -0.003500     -0.001640
      7.13305      5.32090      2.17875         0.003305     -0.004409     -0.000796
     -0.16501      6.25481     14.04745        -0.000039     -0.000270      0.000169
      0.44264      5.29398      8.00733         0.004266     -0.003799      0.002482
      4.96526      2.32589      9.99934        -0.001306      0.006324     -0.001996
      4.26920      9.56528      4.75208         0.002294     -0.002467      0.000929
      0.19221     11.73930      8.08404         0.003265     -0.007755     -0.001623
      4.86825      8.65170     10.08798        -0.002877      0.006755     -0.001355
      4.41675      3.02454      4.41289         0.004878     -0.003023      0.004045
     -0.34530      6.38694      6.10950        -0.001064      0.001482     -0.003693
      5.69724      1.33585      8.02465         0.003160     -0.003527     -0.004749
      3.27537     10.80430      3.02334         0.000580      0.001678      0.000523
      5.87951      1.21436     11.81707        -0.000427     -0.002135      0.004403
      5.58632      7.62022      8.12818         0.003400     -0.003271     -0.003977
      5.45220      4.65801      5.67704        -0.002064      0.000521      0.000153
      2.55731      8.61966     10.14414         0.000090     -0.000504      0.000145
     -0.32942      6.33291      9.93281        -0.002659      0.004393      0.002548
 -----------------------------------------------------------------------------------
    total drift:                                0.007726      0.007965      0.005891
```

The levels, in eV, are:

```
on the mesh  k = 0.5000 0.5000 0.5000  highest filled -1.1220  lowest empty 1.8039
on the mesh  k = 0.0000 0.0000 0.0000  highest filled -1.1658  lowest empty 1.7805
```

The gap is 1.7805 − (-1.1220) = 2.9025 eV.

Step 3:

```
point 1
DAV:  13    -0.548155450367E+03   -0.46595E-06   -0.85005E-06  3272   0.177E-02
   1 F= -.54815545E+03 E0= -.54815545E+03  d E =-.428574E-46
  in kB      -8.94051   -11.10749   -30.81901     3.04720    -0.12558    -0.67037
  largest force 895.9 meV/Å
point 2
DAV:  12    -0.548706704963E+03   -0.18288E-05   -0.41534E-06  3632   0.196E-02
   1 F= -.54870670E+03 E0= -.54870670E+03  d E =-.166413E-13
  in kB      -0.26364     0.23271    -3.80477    -0.51485     0.02199     0.22453
  largest force 167.1 meV/Å
point 3
DAV:  11    -0.548720696693E+03    0.14885E-06   -0.57257E-06  3336   0.166E-02
   1 F= -.54872070E+03 E0= -.54872070E+03  d E =-.688001E-61
  in kB      -1.11998    -1.12256    -7.13630     0.08040    -0.00687     0.03553
  largest force 29.1 meV/Å
point 4
DAV:  11    -0.548722612994E+03    0.75092E-06   -0.75867E-06  2976   0.139E-02
   1 F= -.54872261E+03 E0= -.54872261E+03  d E =-.374625E-58
  in kB      -1.16317    -1.15884    -6.99179     0.04553    -0.04360     0.01450
  largest force 18.7 meV/Å
point 5
DAV:  12    -0.548723805775E+03   -0.14947E-05   -0.65242E-06  3200   0.142E-02
   1 F= -.54872381E+03 E0= -.54872381E+03  d E =-.990788E-56
  in kB      -1.17964    -1.09468    -6.54242    -0.01030    -0.07927     0.00505
  largest force 34.8 meV/Å
point 6
DAV:  11    -0.548724307514E+03   -0.51384E-06   -0.24206E-05  4504   0.195E-02
   1 F= -.54872431E+03 E0= -.54872431E+03  d E =-.384404E-54
  in kB      -1.08149    -1.01183    -6.32749    -0.01838    -0.06560     0.01960
  largest force 27.7 meV/Å
point 7
DAV:  12    -0.548724479049E+03    0.11606E-05   -0.33933E-06  2864   0.145E-02
   1 F= -.54872448E+03 E0= -.54872448E+03  d E =-.450669E-54
  in kB      -1.00366    -0.96116    -6.45141    -0.01998    -0.04756     0.02775
  largest force 17.3 meV/Å
point 8
DAV:  10    -0.548724764570E+03    0.16306E-05   -0.24038E-05  4296   0.198E-02
   1 F= -.54872476E+03 E0= -.54872476E+03  d E =-.827691E-54
  in kB      -0.92191    -0.89801    -6.46231    -0.01243    -0.03644     0.03565
  largest force 22.8 meV/Å
point 9
DAV:   7    -0.548724820385E+03    0.13018E-05   -0.79247E-06  3664   0.153E-02
   1 F= -.54872482E+03 E0= -.54872482E+03  d E =-.131229E-53
  in kB      -1.05460    -1.01578    -6.56604     0.00575    -0.04674     0.03266
  largest force 4.9 meV/Å
```

The last point's cell, positions and forces are:

```
  volume of cell :     1843.78
      direct lattice vectors                 reciprocal lattice vectors
     9.017484775  0.142843333  0.028523968     0.110833571  0.002583306  0.006694418
    -0.307277510 12.568315080  0.237340586    -0.001275764  0.079429199  0.005548064
    -0.953970924 -1.149507975 16.237636919    -0.000176049 -0.001165530  0.061492462

 POSITION                                       TOTAL-FORCE (eV/Angst)
 -----------------------------------------------------------------------------------
      5.01592     10.78733      0.52153        -0.000911     -0.000360      0.001054
      5.18305      4.50605      0.29957        -0.002949      0.001116     -0.001252
      8.11276      9.82484      1.63054        -0.000882     -0.000696      0.000038
      8.03666      4.38748     14.49816         0.000115     -0.000745     -0.000246
      2.28355      0.12808     14.52661         0.001677     -0.001137     -0.000494
      8.24409      3.56327      1.49318         0.001431     -0.002094     -0.001342
      7.85692     10.65723     14.63242         0.001349     -0.001153     -0.000259
      2.15547      6.41913     14.68368         0.001213     -0.002563      0.001165
      5.94650      4.59588     14.61855         0.000114      0.000173      0.000271
      2.80563      5.39465     12.99209        -0.000223     -0.000158      0.000478
     -0.21645      3.28237      8.40366        -0.000134      0.001222      0.002786
      2.71036      2.20577     14.52876         0.000634     -0.000614      0.000712
      0.62342     10.71245      0.21953         0.000456      0.000672     -0.000712
      3.59583      6.73328      0.35172        -0.000087      0.000890     -0.002221
      5.44310     10.89946      6.26248         0.001681      0.000892      0.001834
      6.83725      8.71069      0.34434         0.000166     -0.000338      0.001130
      5.61501      8.11559      4.04440        -0.000362     -0.000899     -0.002563
      2.75863      2.33846     10.64403        -0.000133     -0.000250     -0.000269
      2.66145      5.36315      8.37958        -0.000185      0.000888      0.002375
      0.30775      8.54884      2.86762         0.000005      0.000895      0.001484
      5.58772      4.49566     10.56187        -0.000255     -0.000033      0.000565
      2.75290      8.60144      6.08323        -0.000701      0.000740     -0.000432
     -0.04965      0.05707     10.13921        -0.000170     -0.000130     -0.001732
     -0.21476      3.30542     12.78635         0.000325     -0.000212      0.000227
      7.00656     11.44030      2.45507        -0.000068      0.000689      0.000182
     -0.02286      0.02541     14.53485         0.000092     -0.000952     -0.000584
      5.76630     10.84264     14.78210         0.000445     -0.000544     -0.000315
     -0.24587      0.19753      6.55660        -0.000538      0.000346     -0.000884
      2.59931     11.65380     13.07441        -0.000532     -0.000305      0.001781
     -0.37921      9.65503      8.45232        -0.000653     -0.000964     -0.001176
      2.57935      8.49870     14.70233         0.000663      0.000154      0.000795
      0.77446      4.43125      0.09184         0.000992     -0.000089     -0.001359
      3.60794      4.01275      2.73141         0.001211     -0.001273     -0.001504
      3.75289      0.46257      0.19617        -0.000343      0.001729     -0.001903
      6.98651      2.43096      0.20300        -0.001320     -0.000542     -0.001108
      5.91350      1.62798      4.04623         0.003032     -0.001650     -0.001033
      2.45505     11.78085      8.37686         0.001476      0.000816     -0.000339
      0.41285      2.29077      2.75572        -0.000198     -0.000716      0.001548
      5.67390      7.66052     12.32826        -0.001043      0.001341     -0.001256
      5.56909     10.76236     10.59690         0.000258      0.000604      0.000211
      2.81745      2.19266      5.67848        -0.003159     -0.000226      0.000350
     -0.41553      9.57389     12.91092        -0.000497      0.000539      0.001452
      7.12440      5.18285      2.28925         0.001404     -0.000861      0.001300
     -0.14978      6.32234     14.65398        -0.000145     -0.000057     -0.000117
      0.48976      5.33292      8.42959        -0.001136      0.002953      0.003734
      4.92291      2.43223     10.49307         0.000808     -0.001584     -0.000931
      4.30804      9.59861      4.95442        -0.002752      0.000363      0.001013
      0.28658     11.71991      8.50926        -0.000623      0.003014      0.001512
      4.86404      8.71128     10.60359         0.000188     -0.002031      0.000783
      4.43074      3.12238      4.57397        -0.000303      0.001916     -0.001638
     -0.32187      6.43611      6.54613        -0.000540     -0.000158      0.000217
      5.61026      1.49283      8.47576         0.000244     -0.000303      0.000584
      3.28787     10.87927      3.27354         0.000311      0.001312      0.000075
      5.87035      1.29727     12.27977        -0.000417      0.001085     -0.000845
      5.52993      7.69756      8.61577        -0.001290      0.000662      0.000413
      5.40168      4.75135      5.89571         0.000550      0.000670     -0.000695
      2.55392      8.70109     10.71648         0.000633      0.000083     -0.000659
     -0.25237      6.35114     10.37671         0.001076     -0.002125     -0.002201
 -----------------------------------------------------------------------------------
    total drift:                                0.006720      0.005834      0.015892
```

The levels, in eV, are:

```
on the mesh  k = 0.5000 0.5000 0.5000  highest filled -1.2169  lowest empty 1.6684
on the mesh  k = 0.0000 0.0000 0.0000  highest filled -1.2760  lowest empty 1.6370
```

The gap is 1.6370 − (-1.2169) = 2.8539 eV.

Step 4:

```
point 1
DAV:  13    -0.547889478622E+03   -0.13802E-06   -0.89245E-06  3200   0.178E-02
   1 F= -.54788948E+03 E0= -.54788948E+03  d E =-.546823E-42
  in kB      -8.75398   -10.87371   -30.71200     2.99438    -0.29244    -0.57457
  largest force 930.4 meV/Å
point 2
DAV:  15    -0.548451656704E+03   -0.60447E-06   -0.19584E-06  2752   0.115E-02
   1 F= -.54845166E+03 E0= -.54845166E+03  d E =-.822583E-16
  in kB      -0.23887     0.40196    -3.71562    -0.48922     0.17060     0.11876
  largest force 181.4 meV/Å
point 3
DAV:  11    -0.548468689269E+03   -0.15211E-05   -0.36789E-06  3408   0.162E-02
   1 F= -.54846869E+03 E0= -.54846869E+03  d E =-.962342E-11
  in kB      -1.10395    -1.02641    -7.14157     0.08304     0.03078     0.03220
  largest force 33.2 meV/Å
point 4
DAV:  12    -0.548471821464E+03   -0.19571E-06   -0.23849E-06  2560   0.145E-02
   1 F= -.54847182E+03 E0= -.54847182E+03  d E =-.654279E-44
  in kB      -1.17140    -1.10391    -6.96257     0.06602     0.00398     0.01404
  largest force 19.5 meV/Å
point 5
DAV:  11    -0.548474769940E+03   -0.14834E-05   -0.49506E-06  2976   0.206E-02
   1 F= -.54847477E+03 E0= -.54847477E+03  d E =-.139057E-41
  in kB      -1.10203    -1.00324    -6.46944     0.00609    -0.06669     0.04066
  largest force 24.3 meV/Å
point 6
DAV:  13    -0.548478422564E+03   -0.17291E-05   -0.43592E-06  3120   0.187E-02
   1 F= -.54847842E+03 E0= -.54847842E+03  d E =-.154863E-38
  in kB      -1.07301    -0.96832    -5.76739    -0.04658    -0.20451     0.08103
  largest force 55.6 meV/Å
point 7
DAV:  13    -0.548478547217E+03   -0.21642E-05   -0.42177E-06  3152   0.200E-02
   1 F= -.54847855E+03 E0= -.54847855E+03  d E =-.222424E-36
  in kB      -1.18915    -1.11718    -5.64718    -0.02260    -0.23577     0.06407
  largest force 111.2 meV/Å
point 8
DAV:  10    -0.548480622989E+03    0.10615E-05   -0.97507E-06  3184   0.162E-02
   1 F= -.54848062E+03 E0= -.54848062E+03  d E =-.155207E-37
  in kB      -1.00256    -0.93439    -5.76998    -0.01315    -0.06234     0.01418
  largest force 21.5 meV/Å
point 9
DAV:  10    -0.548481622332E+03    0.72621E-06   -0.18136E-05  4136   0.202E-02
   1 F= -.54848162E+03 E0= -.54848162E+03  d E =-.101531E-37
  in kB      -1.01663    -1.00683    -6.01534     0.02795    -0.04323     0.01764
  largest force 23.1 meV/Å
point 10
DAV:  10    -0.548481916071E+03    0.46286E-06   -0.41908E-06  3104   0.133E-02
   1 F= -.54848192E+03 E0= -.54848192E+03  d E =-.352875E-37
  in kB      -1.03809    -0.97605    -5.90246     0.00688    -0.08332     0.04807
  largest force 9.2 meV/Å
```

The last point's cell, positions and forces are:

```
  volume of cell :     1871.87
      direct lattice vectors                 reciprocal lattice vectors
     8.843510552  0.217901187  0.013185827     0.113029864  0.001521502  0.006648642
    -0.197208423 12.519837003  0.487540667    -0.001969310  0.079693919  0.003808425
    -0.980974455 -0.830283831 16.867005579    -0.000031439 -0.002304742  0.059172066

 POSITION                                       TOTAL-FORCE (eV/Angst)
 -----------------------------------------------------------------------------------
      4.94305     10.67682      0.74537        -0.002623      0.002694      0.000002
      5.07290      4.46314      0.44508         0.001725      0.002016      0.000807
      8.06256      9.81680      1.84460         0.001594     -0.001427      0.000270
      7.84989      4.76393     15.20678         0.000351     -0.002012      0.000656
      2.21028      0.46570     15.14103         0.002899     -0.001078     -0.001283
      8.17270      3.52991      1.54716        -0.000282      0.000239     -0.001258
      7.73570     11.01027     15.48808         0.001866     -0.001428     -0.000747
      2.12090      6.73348     15.39288         0.001631     -0.001889      0.001257
      5.76211      4.93377     15.38022         0.000038      0.000046     -0.000688
      2.73839      5.72625     13.68059        -0.000436      0.001156      0.000375
     -0.24353      3.45573      8.84208         0.000275     -0.000895      0.000259
      2.68272      2.53233     15.17746         0.000346      0.000019      0.000734
      0.72885     10.64601      0.44000        -0.000407      0.000342     -0.000373
      3.57280      6.72944      0.43747        -0.000141      0.000604     -0.002521
      5.60062     10.78434      6.45975         0.000513     -0.005414     -0.005443
      6.81391      8.66413      0.56584        -0.000194      0.000204     -0.001236
      5.38628      8.13548      4.07695        -0.007152      0.004774     -0.000538
      2.62339      2.71295     11.32770        -0.001246      0.000382      0.000717
      2.68455      5.46148      8.66276         0.002814     -0.000379     -0.000150
      0.45067      8.49751      3.10711        -0.000100      0.000149     -0.001492
      5.49240      4.80899     11.16339         0.000783      0.001523      0.001243
      2.76674      8.67233      6.39573         0.001454      0.000783     -0.000799
      0.12272      0.15705     10.43731         0.001761     -0.001364     -0.003351
     -0.26058      3.64425     13.47704         0.000040      0.000578      0.001212
      6.91912     11.41112      2.65912        -0.000274      0.000452      0.000332
     -0.09608      0.35667     15.16725        -0.000321     -0.000180     -0.000025
      5.64740     11.15405     15.67658        -0.000498      0.000735     -0.000001
     -0.34450      0.44397      6.89804        -0.000486     -0.002684      0.002379
      2.79703     -0.54994     13.42349        -0.001071      0.000628      0.002804
     -0.32483      9.79110      8.89897        -0.000716     -0.003268      0.000118
      2.59152      8.80174     15.43736         0.000276     -0.000013      0.000071
     -0.15101      3.55501     17.02166         0.000419      0.000725     -0.001227
      3.54451      4.18385      2.93996         0.001373      0.000613      0.004994
      3.68900      0.45793      0.17686        -0.001417      0.001934     -0.001261
      6.88183      2.42517      0.26795         0.000774     -0.001757     -0.000698
      5.85802      1.70774      4.09060        -0.002249      0.001943      0.001218
      2.56355     11.83650      8.67549        -0.001388     -0.000784     -0.001254
      0.56186      2.13873      2.74167         0.001646     -0.000804      0.002045
      5.64585      7.93310     12.96185         0.000521      0.001133     -0.001294
      5.57341     11.04351     11.26353         0.000661      0.000514      0.001650
      2.82031      2.24674      5.82388         0.001325      0.001036     -0.000005
     -0.39689      9.89109     13.74771        -0.001360      0.001946      0.001374
      7.07393      5.12399      2.41863        -0.001217      0.001946      0.001127
     -0.18263      6.63089     15.38233        -0.000136      0.000305     -0.000857
      0.51729      5.48647      8.84948        -0.005635      0.001018     -0.004316
      4.78069      2.76264     11.07527        -0.001467     -0.001749     -0.005263
      4.26991      9.64858      5.18154         0.005686     -0.005838      0.001499
      0.40853     11.83066      8.98429         0.001021      0.006578      0.006293
      4.79146      9.02110     11.28174        -0.003265      0.000296     -0.004196
      4.41337      3.20421      4.71569        -0.003473     -0.000103     -0.002510
     -0.38352      6.62651      7.02904         0.001206     -0.001040      0.001973
      5.35025      1.85001      9.01085         0.000648      0.000308      0.001233
      3.20938     11.09752      3.67746         0.000826     -0.002119      0.005147
      5.79802      1.57409     12.78759         0.000500      0.000504     -0.000556
      5.34557      8.00583      9.26350        -0.001791      0.001063      0.002143
      5.43050      4.76627      6.08323         0.000005     -0.001314      0.000073
      2.48558      9.09170     11.49259         0.003304     -0.000164     -0.001129
     -0.09777      6.49957     10.84058         0.001062     -0.001484      0.000466
 -----------------------------------------------------------------------------------
    total drift:                                0.005710      0.010201      0.004819
```

The levels, in eV, are:

```
on the mesh  k = 0.5000 0.5000 0.5000  highest filled -1.2735  lowest empty 1.5774
on the mesh  k = 0.0000 0.0000 0.0000  highest filled -1.3402  lowest empty 1.5431
```

The gap is 1.5431 − (-1.2735) = 2.8166 eV.

The table follows the longest of each kind of bond that the unstrained crystal has, which are the contacts within 1.2 times an atom's nearest distance and under 1 Å longer than the sum of the covalent radii, or else under 1.1 times that sum, counting only a cation's distances to anions. Together, the steps are:

| strain (%) | stress (GPa) | energy (meV/atom) | volume (Å³/atom) | space group | gap on the mesh (eV) | longest Al–Cl (Å) | longest Na–Br (Å) | longest Na–Cl (Å) | longest Ti–Br (Å) | longest Ti–Cl (Å) |
| --- | --- | --- | --- | --- | --- | --- | --- | --- | --- | --- |
| 0.00 | -0.005 | 0.00 | 29.995 | P1 | 2.992 | 2.306 | 3.037 | 2.911 | 2.345 | 2.203 |
| 4.00 | 0.313 | 1.24 | 30.528 | P1 | 2.947 | 2.306 | 3.089 | 2.912 | 2.347 | 2.204 |
| 8.16 | 0.477 | 4.30 | 31.152 | P1 | 2.902 | 2.308 | 3.158 | 2.928 | 2.348 | 2.204 |
| 12.50 | 0.551 | 8.31 | 31.789 | P1 | 2.854 | 2.309 | 3.251 | 2.939 | 2.347 | 2.206 |
| 17.03 | 0.486 | 12.50 | 32.274 | P1 | 2.817 | 2.309 | 3.432 | 2.939 | 2.342 | 2.206 |

In the relaxed steps the other five stresses stay within 0.005 GPa of the unstrained cell's. The first step's rise in stress over its strain is 7.9 GPa, where the elastic tensor, calculated separately, gives 10.3 for a very small one. The work of a step is the mean of stress times volume at its two ends, times its logarithmic strain, summed over the components. Up to step 3 that comes to 8.1 meV per atom, against a rise in energy of 8.3.

The highest stress is 0.55 GPa, at step 3, so the peak lies at a strain between 8.2 and 17.0%. If the curve bends downwards, no step rises by more than the one before it, so the peak is at most 2 × 0.477 − 0.313 = 0.64 GPa. The strength is then 0.55 to 0.64 GPa. At step 4 the bond that has stretched most in proportion, which need not be the longest, is Na–Br, from 3.04 Å at rest to 3.43.

### The shear on (0 0 −1) along [1 0 0]

In Cartesian axes the plane's normal is (0.00, 0.00, -1.00), and the side that it faces slides along (1.00, 0.00, 0.00). Each step adds a strain of 5.3% to the last cell.

Step 1:

```
point 1
DAV:  13    -0.548863803658E+03    0.25519E-06   -0.10277E-05  3344   0.151E-02
   1 F= -.54886380E+03 E0= -.54886380E+03  d E =-.251177E-34
  in kB      -1.97581    -0.56842     1.34932     0.66621    -4.89972    11.77925
  largest force 1110.0 meV/Å
point 2
DAV:  13    -0.549139919065E+03    0.89468E-06   -0.32234E-06  3032   0.171E-02
   1 F= -.54913992E+03 E0= -.54913992E+03  d E =-.233478E-47
  in kB      -0.82623    -0.62317    -0.28618    -0.06227     0.12059     1.86764
  largest force 73.5 meV/Å
point 3
DAV:  11    -0.549144364332E+03   -0.62495E-06   -0.10728E-05  3576   0.159E-02
   1 F= -.54914436E+03 E0= -.54914436E+03  d E =-.218215E-38
  in kB      -1.08009    -1.08934    -1.10296    -0.03585    -0.03798     2.18698
  largest force 35.2 meV/Å
point 4
DAV:   8    -0.549145653065E+03    0.13131E-05   -0.47990E-06  3720   0.170E-02
   1 F= -.54914565E+03 E0= -.54914565E+03  d E =-.108611E-35
  in kB      -1.29050    -1.28310    -1.30435     0.02444    -0.07011     2.17109
  largest force 23.9 meV/Å
point 5
DAV:  12    -0.549145403453E+03   -0.23092E-06   -0.14062E-06  2560   0.998E-03
   1 F= -.54914540E+03 E0= -.54914540E+03  d E =-.337330E-33
  in kB      -1.34824    -1.28692    -1.31066     0.03795    -0.07030     1.96289
  largest force 31.3 meV/Å
point 6
DAV:  11    -0.549146086971E+03    0.16684E-06   -0.45075E-06  2680   0.171E-02
   1 F= -.54914609E+03 E0= -.54914609E+03  d E =-.315501E-33
  in kB      -1.13325    -1.07930    -1.05853    -0.00556    -0.02944     2.05760
  largest force 12.8 meV/Å
point 7
DAV:  10    -0.549146101460E+03    0.17317E-08   -0.42642E-06  3104   0.144E-02
   1 F= -.54914610E+03 E0= -.54914610E+03  d E =-.558970E-33
  in kB      -0.95311    -0.85140    -0.75326    -0.03301     0.02455     1.92421
  largest force 34.0 meV/Å
point 8
DAV:   9    -0.549146411415E+03    0.39089E-06   -0.42503E-06  2512   0.181E-02
   1 F= -.54914641E+03 E0= -.54914641E+03  d E =-.203642E-32
  in kB      -1.04432    -0.95582    -0.90727    -0.02725     0.00087     1.96878
  largest force 27.0 meV/Å
point 9
DAV:  13    -0.549146099837E+03    0.71055E-06   -0.48654E-06  2816   0.190E-02
   1 F= -.54914610E+03 E0= -.54914610E+03  d E =-.277002E-44
  in kB      -0.97488    -0.87802    -0.78520    -0.03041     0.02377     1.92377
  largest force 32.8 meV/Å
point 10
DAV:   8    -0.549146572847E+03    0.26641E-05   -0.32014E-06  3000   0.188E-02
   1 F= -.54914657E+03 E0= -.54914657E+03  d E =-.901959E-42
  in kB      -1.14343    -1.10359    -1.06130    -0.00529    -0.03360     2.03490
  largest force 7.0 meV/Å
```

The last point's cell, positions and forces are:

```
  volume of cell :     1746.74
      direct lattice vectors                 reciprocal lattice vectors
     9.304965966 -0.012186444  0.002243397     0.107472103  0.004505038  0.013657425
    -0.539809392 12.959122705 -0.026863556     0.000099175  0.077186302  0.007937353
    -1.778889068 -1.487676055 14.489040743    -0.000016456  0.000142411  0.069030283

 POSITION                                       TOTAL-FORCE (eV/Angst)
 -----------------------------------------------------------------------------------
      5.12302     11.21552      0.17048         0.000881     -0.002098     -0.001272
      5.31296      4.75246      0.07082        -0.001239     -0.004533     -0.005252
      8.10220     10.09575      1.42374         0.000021      0.000031      0.000106
     -1.78000      4.12327     12.78541         0.000314     -0.000213      0.000372
      1.63176     -0.20781     12.90464        -0.000069      0.000390      0.000233
      8.27814      3.83153      1.50858         0.000232     -0.000177     -0.000032
      7.23551     10.57732     12.76230         0.000142     -0.000091      0.000397
      1.37654      6.28707     13.03794         0.000020      0.000406     -0.000012
      5.44474      4.42661     12.82164        -0.000328     -0.000559     -0.001229
      2.13101      5.20220     11.42180        -0.000183      0.000117     -0.000733
     -0.72726      3.22329      7.20102         0.000512      0.000870     -0.000240
      1.92043      1.89361     12.84153         0.000311      0.000207     -0.001304
      0.43932     11.10590      0.14464        -0.000522      0.000977     -0.000073
      3.66240      6.95412      0.44957         0.000432      0.000447     -0.000016
      5.01163     10.99387      5.57741         0.000972     -0.001205      0.001676
      6.87663      9.02908      0.05846        -0.000592      0.000462     -0.000144
      5.53184      8.09045      3.59946         0.000453     -0.000907      0.002720
      2.38477      2.10499      9.09918         0.000216      0.001426     -0.001734
      2.15455      5.30049      7.32947        -0.000339     -0.000522     -0.000199
     -0.10167      8.94368      2.75359        -0.000675      0.000251      0.001062
      5.21431      4.24609      9.18617         0.001841     -0.000574      0.000195
      2.39129      8.56103      5.27684         0.000374     -0.000603      0.002183
     -0.59217     -0.11567      9.05741         0.000479      0.000098      0.000296
     -0.94365      3.13049     11.16684        -0.000864      0.000869     -0.000983
      6.99419     11.72900      2.20352        -0.000050      0.000836      0.000231
     -0.66997     -0.30661     12.94974        -0.000526      0.000124     -0.001613
      5.15483     10.89468     12.87352        -0.000479     -0.000241     -0.001496
     -0.53448     -0.05206      5.50856        -0.001303      0.002330      0.001995
      1.77984     11.67595     11.23035         0.000184      0.000340     -0.000166
     -1.03482      9.79819      7.18488        -0.000576     -0.000296     -0.000537
      1.67172      8.38873     12.95015        -0.000564      0.000104     -0.000521
      0.68797      4.62949      0.18556        -0.001052      0.000144     -0.000219
      3.53419      3.74284      2.18467         0.000642     -0.001379      0.000005
      3.98643      0.46113      0.29668         0.000290      0.001284     -0.000281
      7.11864      2.58719      0.23331         0.000106      0.000485     -0.000105
      5.69779      1.31944      3.59167         0.000582      0.000391      0.002518
      1.81389     11.88542      7.24648         0.000235      0.001266      0.000548
     -0.04329      2.87955      3.06873         0.000012      0.000408      0.000275
      5.01751      7.59133     11.00218        -0.000951     -0.001133     -0.001405
      5.02406     10.72177      9.22119        -0.000426      0.000297     -0.000386
      2.57485      2.04472      5.16363         0.001509      0.000170      0.001914
     -1.26180      9.58878     11.13112        -0.000952      0.000055     -0.001073
      7.13504      5.54709      2.00999        -0.000296     -0.000158      0.000388
     -0.92249      6.18657     12.99472        -0.000584     -0.000174     -0.001565
     -0.01754      5.27462      7.26945         0.004269     -0.000976     -0.001544
      4.55312      2.17732      9.17616         0.000660      0.000919      0.000124
      4.06404      9.52753      4.29969        -0.000881     -0.000669      0.001138
     -0.35947     11.86219      7.24777         0.002063      0.001794      0.001929
      4.36572      8.65184      9.22090        -0.001029     -0.000873      0.001375
      4.25452      2.86506      4.07156        -0.000438      0.001313      0.002582
     -0.72043      6.40802      5.37103        -0.000189     -0.000198      0.000843
      5.48318      1.11023      7.33497        -0.000988      0.000319      0.000190
      3.18415     10.65588      2.44500         0.000732     -0.000529     -0.000380
      5.29488      1.06098     11.06599        -0.000170      0.000214     -0.000925
      5.26811      7.57997      7.36352        -0.000006     -0.000809      0.000267
      5.27476      4.53404      5.29759        -0.001118     -0.000448      0.000827
      2.05741      8.61010      9.11455        -0.000878     -0.000344     -0.000353
     -0.89197      6.34334      9.13843        -0.000217      0.000365     -0.000596
 -----------------------------------------------------------------------------------
    total drift:                                0.012107      0.003168      0.004597
```

The levels, in eV, are:

```
on the mesh  k = 0.0000 0.0000 0.5000  highest filled -0.9222  lowest empty 2.0655
on the mesh  k = 0.5000 0.0000 0.0000  highest filled -0.9387  lowest empty 2.0619
```

The gap is 2.0619 − (-0.9222) = 2.9841 eV.

Step 2:

```
point 1
DAV:  13    -0.548695501516E+03    0.71813E-06   -0.45597E-06  2944   0.134E-02
   1 F= -.54869550E+03 E0= -.54869550E+03  d E =-.580652E-15
  in kB      -1.70876    -0.60651     1.24012     0.57710    -4.82796    13.46199
  largest force 1018.8 meV/Å
point 2
DAV:  12    -0.548972153091E+03    0.18015E-05   -0.16436E-05  4312   0.234E-02
   1 F= -.54897215E+03 E0= -.54897215E+03  d E =-.347078E-33
  in kB      -0.73331    -0.50940    -0.23418    -0.10211     0.14202     3.50595
  largest force 92.7 meV/Å
point 3
DAV:  11    -0.548978692430E+03    0.34352E-06   -0.11119E-05  3528   0.155E-02
   1 F= -.54897869E+03 E0= -.54897869E+03  d E =-.540743E-29
  in kB      -1.13405    -1.15417    -1.17973    -0.07121    -0.03214     3.85898
  largest force 37.0 meV/Å
point 4
DAV:  11    -0.548982476019E+03    0.11019E-05   -0.90671E-06  3376   0.138E-02
   1 F= -.54898248E+03 E0= -.54898248E+03  d E =-.824291E-26
  in kB      -1.45288    -1.43072    -1.52628     0.02223    -0.12976     3.81136
  largest force 58.4 meV/Å
point 5
DAV:  11    -0.548985527075E+03    0.55645E-06   -0.89815E-06  3152   0.146E-02
   1 F= -.54898553E+03 E0= -.54898553E+03  d E =-.434718E-24
  in kB      -1.35684    -1.29412    -1.35293     0.04758    -0.08910     3.55206
  largest force 31.6 meV/Å
point 6
DAV:  11    -0.548988540038E+03    0.16966E-05   -0.18598E-05  4152   0.244E-02
   1 F= -.54898854E+03 E0= -.54898854E+03  d E =-.326062E-22
  in kB      -1.32115    -1.16501    -1.00597     0.02014    -0.04381     3.14183
  largest force 42.5 meV/Å
point 7
DAV:  11    -0.548990062678E+03    0.12979E-06   -0.10026E-05  3376   0.153E-02
   1 F= -.54899006E+03 E0= -.54899006E+03  d E =-.910583E-21
  in kB      -1.06938    -0.98632    -0.90389    -0.01933    -0.03538     3.08886
  largest force 20.3 meV/Å
point 8
DAV:  12    -0.548991394368E+03   -0.28106E-06   -0.55186E-06  2880   0.161E-02
   1 F= -.54899139E+03 E0= -.54899139E+03  d E =-.115368E-19
  in kB      -1.18743    -1.24698    -1.15881    -0.00099    -0.11040     3.02297
  largest force 41.6 meV/Å
point 9
DAV:  10    -0.548992269391E+03    0.24944E-05   -0.26253E-05  4720   0.215E-02
   1 F= -.54899227E+03 E0= -.54899227E+03  d E =-.139447E-19
  in kB      -1.09020    -1.06866    -1.05183    -0.01530    -0.07710     3.06454
  largest force 21.9 meV/Å
point 10
DAV:  12    -0.548991775674E+03   -0.27974E-06   -0.25594E-06  2624   0.127E-02
   1 F= -.54899178E+03 E0= -.54899178E+03  d E =-.979685E-20
  in kB      -0.99682    -0.95153    -0.95618    -0.01357    -0.00208     3.08692
  largest force 28.3 meV/Å
point 11
DAV:  13    -0.548992268046E+03    0.69314E-06   -0.90019E-06  3080   0.197E-02
   1 F= -.54899227E+03 E0= -.54899227E+03  d E =-.887894E-33
  in kB      -1.10011    -1.08698    -1.07379    -0.01430    -0.07716     3.06378
  largest force 22.0 meV/Å
point 12
DAV:   8    -0.548992865269E+03    0.21700E-05   -0.54450E-06  3584   0.164E-02
   1 F= -.54899287E+03 E0= -.54899287E+03  d E =-.225750E-25
  in kB      -1.11059    -1.05424    -1.01872    -0.00047    -0.02090     2.97263
  largest force 6.0 meV/Å
```

The last point's cell, positions and forces are:

```
  volume of cell :     1767.48
      direct lattice vectors                 reciprocal lattice vectors
     9.401787031 -0.096222963  0.002355169     0.106414382  0.005519727  0.019433134
    -0.661185888 13.001117805 -0.072192787     0.000786021  0.077002100  0.008223328
    -2.564620186 -1.519691472 14.475316233    -0.000013394  0.000383135  0.069120970

 POSITION                                       TOTAL-FORCE (eV/Angst)
 -----------------------------------------------------------------------------------
      5.12228     11.21355      0.02360        -0.001304      0.005867      0.000282
      5.35561      4.72599      0.00922         0.002984     -0.003461     -0.002765
      8.04263     10.23687      1.46183        -0.000121      0.000329      0.002166
      6.83544      4.02660     12.81241        -0.000164      0.000445      0.000385
      0.97080     -0.31102     12.87193         0.000550      0.000533      0.000505
      8.28855      3.85907      1.56143         0.000479     -0.000108      0.000258
      6.51822     10.48839     12.71847         0.000243      0.000507      0.000697
      0.63305      6.21875     12.98487         0.000656      0.000580     -0.000144
      4.76196      4.38714     12.81542        -0.000457     -0.000693     -0.000955
      1.41804      5.10156     11.40457        -0.000474      0.000201     -0.001111
     -1.28219      3.21641      7.08023        -0.000818      0.000614      0.001768
      1.24809      1.78929     12.75591         0.001352      0.000259      0.000132
      0.35289     11.16832      0.15397        -0.000521      0.000883      0.000714
      3.70009      6.93399      0.41900         0.000875     -0.000639     -0.000330
      4.51734     10.97968      5.56180        -0.000758      0.000964      0.001740
      6.89053      9.03740      0.14103        -0.000670      0.001129      0.000271
      5.55797      8.14363      3.69225         0.000094     -0.001157      0.001156
      1.87375      2.02668      8.96183         0.000909     -0.000337     -0.000192
      1.64719      5.20685      7.34533        -0.000949      0.000146      0.001742
     -0.34562      9.32378      2.97384        -0.001623      0.003243      0.002304
      4.68233      4.17360      9.21166        -0.000463     -0.000961     -0.000883
      2.23526      8.26917      5.00705         0.000002     -0.002270      0.000767
     -1.06339     -0.15914      9.02859        -0.000579      0.000754     -0.000753
     -1.69590      3.07447     11.24514        -0.000144     -0.000265     -0.001718
      6.90284     11.93164      2.03589        -0.000627      0.002025     -0.000060
     -1.33005     -0.36814     12.91213         0.000076      0.000254     -0.001180
      4.44413     10.85411     12.79404        -0.000162      0.000766     -0.001089
     -0.90161     -0.06857      5.49034        -0.000535      0.000315      0.000091
      1.02838     11.58417     11.18365         0.000771      0.000955      0.000460
     -1.64509      9.81095      7.10685        -0.000793     -0.000714      0.000347
      0.91415      8.31880     12.83386         0.000209     -0.000425     -0.000424
      0.63586      4.73345      0.27372         0.000276     -0.001232     -0.000894
      3.50420      3.61663      2.03333         0.000947     -0.000000     -0.000708
      4.09704      0.39858      0.28699         0.000448      0.000754      0.000311
      7.20242      2.57317      0.26390         0.000106      0.000622     -0.000066
      5.82365      1.47572      3.64395         0.001524      0.001446      0.000836
      1.25575     11.81981      7.21795        -0.000693      0.001285      0.000300
     -0.13916      3.06677      3.17171         0.000032     -0.002071     -0.000163
      4.28025      7.56366     11.04141        -0.000515      0.000085     -0.001478
      4.42070     10.68341      9.20393        -0.000118     -0.000155     -0.000485
      2.49388      1.67104      4.85393         0.001204     -0.002090     -0.001338
     -2.04891      9.54179     11.12674         0.000184      0.000239     -0.001003
      7.08483      5.55062      2.00501        -0.000366     -0.001351      0.000315
     -1.66687      6.17057     12.95285         0.000868     -0.000181     -0.002025
     -0.52334      5.24459      7.24347         0.000477     -0.001801      0.000555
      4.03404      2.10065      9.16165         0.000395      0.000095     -0.000942
      3.88309      9.42037      4.20057        -0.000324     -0.001311      0.000371
     -0.91769     11.85589      7.18969        -0.000938     -0.000895      0.000222
      3.77595      8.60837      9.20177         0.000745      0.000612     -0.001657
      4.12979      2.78450      3.97330        -0.000474     -0.001627      0.000732
     -1.13482      6.47462      5.37745        -0.000522     -0.000330      0.001219
      5.08569      1.03792      7.38509         0.000057      0.000230      0.000128
      3.14089     10.45514      2.23650         0.000395     -0.000025      0.000268
      4.64408      0.97796     11.09399        -0.000351      0.000074     -0.001060
      4.82793      7.51523      7.44093         0.000316     -0.001331      0.001328
      4.76676      4.54737      5.32520        -0.000656     -0.000745      0.001137
      1.48093      8.56123      8.92904         0.000038     -0.000789     -0.000361
     -1.44005      6.26408      9.12165        -0.001094      0.000753      0.000275
 -----------------------------------------------------------------------------------
    total drift:                                0.005305      0.000947      0.002418
```

The levels, in eV, are:

```
on the mesh  k = 0.0000 0.0000 0.5000  highest filled -0.9792  lowest empty 2.0036
on the mesh  k = 0.5000 0.0000 0.0000  highest filled -0.9901  lowest empty 1.9987
```

The gap is 1.9987 − (-0.9792) = 2.9779 eV.

Step 3:

```
point 1
DAV:  13    -0.548508506850E+03    0.49026E-06   -0.88514E-06  3256   0.173E-02
   1 F= -.54850851E+03 E0= -.54850851E+03  d E =-.981092E-61
  in kB      -1.37979    -0.88694     1.29620     0.33037    -4.69584    13.46883
  largest force 819.8 meV/Å
point 2
DAV:  11    -0.548780307940E+03   -0.17631E-05   -0.25317E-05  4624   0.337E-02
   1 F= -.54878031E+03 E0= -.54878031E+03  d E =-.923753E-19
  in kB      -0.74801    -0.44238    -0.27171    -0.36794     0.04604     4.26702
  largest force 90.6 meV/Å
point 3
DAV:  12    -0.548798160432E+03   -0.97659E-06   -0.16304E-05  3744   0.174E-02
   1 F= -.54879816E+03 E0= -.54879816E+03  d E =-.358889E-12
  in kB      -1.44680    -1.32502    -1.43520    -0.10335    -0.10179     3.96622
  largest force 86.4 meV/Å
point 4
DAV:  12    -0.548813002007E+03   -0.20013E-05   -0.24688E-05  5048   0.199E-02
   1 F= -.54881300E+03 E0= -.54881300E+03  d E =-.905632E-11
  in kB      -1.99675    -1.96814    -2.09164     0.18446    -0.21005     3.51323
  largest force 140.4 meV/Å
point 5
DAV:  13    -0.548828114976E+03   -0.13819E-05   -0.46710E-06  2728   0.176E-02
   1 F= -.54882811E+03 E0= -.54882811E+03  d E =-.100265E-10
  in kB      -1.92735    -1.89818    -1.93274     0.26793    -0.19027     3.08174
  largest force 124.7 meV/Å
point 6
DAV:  12    -0.548846457274E+03   -0.25342E-05   -0.66789E-06  3592   0.185E-02
   1 F= -.54884646E+03 E0= -.54884646E+03  d E =-.917075E-13
  in kB      -1.39816    -1.26219    -1.14592     0.17874    -0.13469     2.61772
  largest force 65.6 meV/Å
point 7
DAV:  13    -0.548868422686E+03   -0.85636E-06   -0.34763E-06  2736   0.199E-02
   1 F= -.54886842E+03 E0= -.54886842E+03  d E =-.893315E-14
  in kB      -1.32284    -1.19171    -0.83570    -0.10640    -0.17310     2.28589
  largest force 74.4 meV/Å
point 8
DAV:  11    -0.548890701714E+03    0.15549E-05   -0.17032E-05  4712   0.416E-02
   1 F= -.54889070E+03 E0= -.54889070E+03  d E =-.529766E-19
  in kB      -0.42979    -0.20426     0.03582    -0.50944    -0.03036     2.10104
  largest force 142.7 meV/Å
point 9
DAV:  11    -0.548902317592E+03    0.24939E-05   -0.16834E-05  4832   0.250E-02
   1 F= -.54890232E+03 E0= -.54890232E+03  d E =-.105686E-15
  in kB      -2.33269    -2.18820    -1.28851    -0.47611    -0.43367     1.88368
  largest force 295.2 meV/Å
point 10
DAV:  13    -0.548902318942E+03    0.20865E-06   -0.16258E-05  3664   0.195E-02
   1 F= -.54890232E+03 E0= -.54890232E+03  d E =-.221440E-26
  in kB      -2.32882    -2.17800    -1.29418    -0.48189    -0.44257     1.88459
  largest force 298.2 meV/Å
point 11
DAV:  11    -0.548936524013E+03   -0.21044E-05   -0.15285E-05  4592   0.219E-02
   1 F= -.54893652E+03 E0= -.54893652E+03  d E =-.944818E-28
  in kB      -1.29221    -1.15521    -1.08254     0.00029    -0.07105     1.63329
  largest force 23.4 meV/Å
point 12
DAV:  12    -0.548962793133E+03   -0.20573E-05   -0.50890E-06  3432   0.175E-02
   1 F= -.54896279E+03 E0= -.54896279E+03  d E =-.587552E-28
  in kB      -1.40692    -1.30781    -1.43348     0.10202    -0.09951     1.31738
  largest force 45.6 meV/Å
point 13
DAV:  11    -0.548983789428E+03   -0.86147E-08   -0.21127E-05  4784   0.248E-02
   1 F= -.54898379E+03 E0= -.54898379E+03  d E =-.352366E-28
  in kB      -1.71118    -1.71785    -1.64787     0.02056    -0.18932     1.03671
  largest force 96.4 meV/Å
point 14
DAV:  12    -0.549002314641E+03   -0.16316E-05   -0.12174E-05  3880   0.185E-02
   1 F= -.54900231E+03 E0= -.54900231E+03  d E =-.141659E-27
  in kB      -1.35173    -1.41256    -1.30792    -0.05086    -0.03301     0.74891
  largest force 65.9 meV/Å
point 15
DAV:  12    -0.549016150038E+03   -0.91842E-06   -0.28499E-06  3248   0.168E-02
   1 F= -.54901615E+03 E0= -.54901615E+03  d E =-.103532E-24
  in kB      -1.40807    -1.33735    -1.26235    -0.00162    -0.03124     0.60056
  largest force 106.0 meV/Å
point 16
DAV:  12    -0.549030521875E+03   -0.39208E-06   -0.68224E-06  3848   0.207E-02
   1 F= -.54903052E+03 E0= -.54903052E+03  d E =-.924989E-24
  in kB      -1.11215    -0.97994    -0.97370     0.04188     0.07485     0.53197
  largest force 58.2 meV/Å
point 17
DAV:  12    -0.549045457440E+03   -0.51656E-06   -0.14466E-05  3440   0.204E-02
   1 F= -.54904546E+03 E0= -.54904546E+03  d E =-.240897E-20
  in kB      -0.96380    -0.95048    -0.87674    -0.00355     0.04879     0.55977
  largest force 89.3 meV/Å
point 18
DAV:  13    -0.549045455876E+03    0.46138E-06   -0.98911E-06  3288   0.175E-02
   1 F= -.54904546E+03 E0= -.54904546E+03  d E =-.481177E-46
  in kB      -0.95714    -0.94913    -0.86873    -0.00926     0.05718     0.55892
  largest force 90.1 meV/Å
point 19
DAV:  12    -0.549055969890E+03   -0.16464E-06   -0.11613E-05  3360   0.177E-02
   1 F= -.54905597E+03 E0= -.54905597E+03  d E =-.854619E-33
  in kB      -1.22326    -1.20969    -1.10096    -0.03276    -0.04971     0.58267
  largest force 26.2 meV/Å
point 20
DAV:  12    -0.549066144955E+03   -0.15731E-06   -0.14382E-05  3944   0.238E-02
   1 F= -.54906614E+03 E0= -.54906614E+03  d E =-.120068E-23
  in kB      -1.81517    -1.81468    -1.56222    -0.00115    -0.17645     0.65754
  largest force 101.6 meV/Å
```

The last point's cell, positions and forces are:

```
  volume of cell :     1759.53
      direct lattice vectors                 reciprocal lattice vectors
     9.363315055 -0.263775599  0.004211277     0.107006853  0.007755572  0.025373952
    -0.886754620 13.101197298 -0.264778002     0.002155515  0.076665810  0.009451277
    -3.293872831 -1.683271174 14.405390879     0.000008337  0.001406887  0.069584758

 POSITION                                       TOTAL-FORCE (eV/Angst)
 -----------------------------------------------------------------------------------
      5.26962     11.18083     -0.21446         0.025591     -0.010479      0.005733
      5.31790      4.66276     -0.00487        -0.003380     -0.006213     -0.015177
      8.11683     10.54273      1.51474        -0.024341      0.019298     -0.032480
     -3.38258      4.32456     13.31743         0.007821     -0.001322     -0.009806
      0.63135     -0.58238     12.59833        -0.001534     -0.001672     -0.007514
      8.09847      4.10438      1.97434        -0.039524      0.015307     -0.002369
     -3.50942     10.55970     12.52034         0.039133     -0.022356      0.000006
     -0.08874      6.06840     12.75675        -0.013063     -0.004212     -0.008906
      3.95326      4.32855     12.80316         0.008443     -0.004746      0.017316
      0.55998      4.87063     11.17603        -0.008005      0.007699      0.017011
      7.04385      3.20351      6.56872         0.008294      0.014699     -0.001323
      1.00227      1.49533     12.41413         0.003181     -0.001107      0.008658
      0.45662     11.49080      0.11638        -0.040477      0.011402     -0.034071
      3.72882      6.94739      0.25773        -0.003317     -0.000762     -0.003799
      3.00622     10.39830      5.45153         0.012815     -0.041404     -0.049726
      7.07216      9.10663      0.33031         0.025350      0.035266      0.024869
      5.65399      8.61765      3.86904        -0.054562      0.016942     -0.000035
      1.36011      1.67751      8.96183         0.010194     -0.005249      0.000697
      0.84416      4.76825      7.54686        -0.016011      0.005864     -0.011683
     -0.26041     10.08462      3.20660         0.002098     -0.001433      0.001309
      4.14171      3.83196      8.98125        -0.000578      0.001382     -0.000442
      2.31781      7.34312      3.69697         0.032554      0.035837      0.012945
     -1.73467     -0.15816      9.02449         0.002942     -0.003269     -0.004892
     -2.24868      2.83496     12.42304        -0.012212      0.023038      0.011416
      6.90658     12.26611      1.77296         0.032489     -0.042536     -0.013124
     -1.66169     -0.53234     12.76001         0.004993     -0.025743      0.000235
      3.78781     10.70746     12.51438         0.000956      0.003408      0.013056
      7.28279     -0.85058      5.52756         0.002410      0.002823     -0.013118
      0.33952     11.36834     10.69916        -0.001875      0.005109      0.007315
      6.84822      9.41779      7.34174         0.001505      0.003875     -0.009023
      0.36184      8.13431     12.51791        -0.000721     -0.001673      0.002926
      0.16307      5.96754      1.12943        -0.025241     -0.006272      0.002313
      3.08547      3.38308      1.47249        -0.005942     -0.010277      0.018671
      4.54037      0.30978      0.07733         0.002409      0.001207     -0.005723
      7.63625      2.87443      0.29954         0.006729      0.028104      0.023913
      5.61661      1.64056      3.34154        -0.067978      0.024866      0.009090
      0.16602     11.87359      6.76477        -0.018499     -0.001905      0.002530
     -0.18887      3.49557      3.53257        -0.000725      0.000712     -0.003739
      3.47969      7.28417     10.72009        -0.004364     -0.003480     -0.006683
      3.76153     10.35113      8.92356        -0.005414      0.013839     -0.002069
      2.24000      0.68166      3.70063         0.050533      0.061098     -0.016945
     -2.72317      9.35646     11.02351        -0.003211      0.017895      0.028157
      6.36242      5.24299      2.47103         0.034959     -0.021969     -0.012393
     -2.38455      6.27408     12.85172         0.007251     -0.018607      0.001827
     -1.22668      5.26012      7.13060         0.004134      0.004750     -0.015528
      3.52313      1.74980      8.97509         0.011119     -0.016061     -0.020308
      3.55091      9.13262      3.78016         0.011257     -0.002268      0.036681
     -1.98219     11.76186      7.04220         0.013497     -0.001283      0.005572
      3.01899      8.31127      8.85922         0.014802     -0.014472      0.001729
      3.56937      2.37482      3.37653        -0.000831     -0.002147      0.061857
     -1.25500      6.82983      5.41781         0.007404     -0.019510      0.015756
      4.33902      0.66298      7.08599        -0.016447      0.013868      0.026206
      3.25482     10.43178      1.85551         0.000004     -0.003023      0.018662
      4.35551      0.68710     10.86038         0.000157      0.000498     -0.002708
      3.98912      7.11755      7.10727        -0.007450      0.000214     -0.004083
      3.40214      3.94150      5.07405        -0.000961     -0.079732     -0.062999
      0.73150      8.41808      8.54618        -0.011827      0.002820      0.001309
     -2.23695      6.16220      9.02239         0.003467      0.003363     -0.007100
 -----------------------------------------------------------------------------------
    total drift:                               -0.009270     -0.005896     -0.008275
```

The levels, in eV, are:

```
on the mesh  k = 0.5000 0.5000 0.5000  highest filled -0.9400  lowest empty 1.9752
on the mesh  k = 0.5000 0.0000 0.0000  highest filled -0.9478  lowest empty 1.9590
```

The gap is 1.9590 − (-0.9400) = 2.8990 eV.

The table follows the longest of each kind of bond that the unstrained crystal has, which are the contacts within 1.2 times an atom's nearest distance and under 1 Å longer than the sum of the covalent radii, or else under 1.1 times that sum, counting only a cation's distances to anions. Together, the steps are:

| strain (%) | stress (GPa) | energy (meV/atom) | volume (Å³/atom) | space group | gap on the mesh (eV) | longest Al–Cl (Å) | longest Na–Br (Å) | longest Na–Cl (Å) | longest Ti–Br (Å) | longest Ti–Cl (Å) |
| --- | --- | --- | --- | --- | --- | --- | --- | --- | --- | --- |
| 0.00 | 0.004 | 0.00 | 29.995 | P1 | 2.992 | 2.306 | 3.037 | 2.911 | 2.345 | 2.203 |
| 5.35 | 0.203 | 1.04 | 30.116 | P1 | 2.984 | 2.307 | 3.041 | 2.941 | 2.342 | 2.202 |
| 10.80 | 0.297 | 3.69 | 30.474 | P1 | 2.978 | 2.309 | 3.066 | 2.959 | 2.341 | 2.202 |
| 16.05 | 0.066 | 2.43 | 30.337 | P1 | 2.899 | 2.307 | 2.984 | 2.967 | 2.341 | 2.208 |

At step 3 the atoms were still moving when the relaxation stopped, with a force of 102 meV/Å, so that row is no relaxed state. In the relaxed steps the other five stresses stay within 0.003 GPa of the unstrained cell's. The first step's rise in stress over its strain is 3.7 GPa, where the elastic tensor, calculated separately, gives 3.8 for a very small one. The work of a step is the mean of stress times volume at its two ends, times its logarithmic strain, summed over the components. Up to step 2 that comes to 3.6 meV per atom, against a rise in energy of 3.7.

The stress was at its highest in the last relaxed step, and the next step did not settle, so that stress, 0.30 GPa at a strain of 10.8%, is only a lower bound on this path's strength.

### All the loads

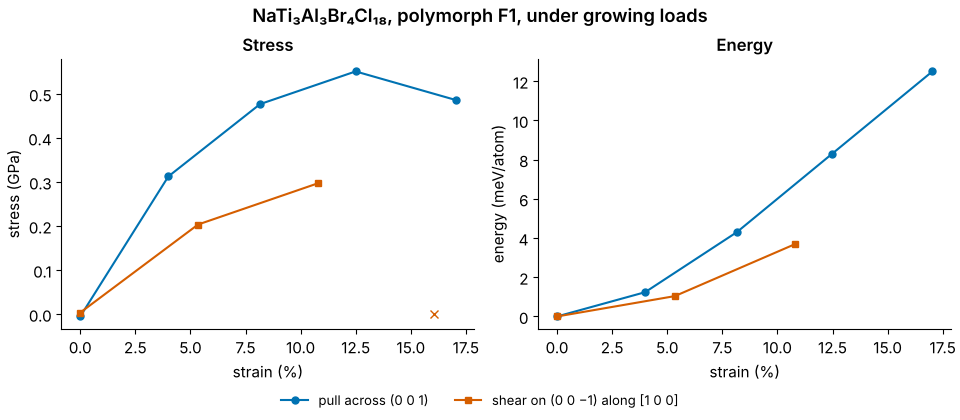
The stress (left) and the energy (right) of polymorph F1 along each load, with the other strains and the atoms relaxed at every step. A curve's peak, which lies near its highest point, is its ideal strength. A curve that ends without a peak gives only a lower bound on its strength. A cross at zero stress marks the strain of a further step, which isn't drawn since its atoms didn't settle.

In the shear on (0 0 −1) along [1 0 0], the atoms were still moving when the last step stopped, with a force of 102 meV/Å. These strengths are for a perfect crystal at 0 K, with its symmetry kept, and along these loads alone. The weakest direction may be another, and vibrations and flaws would lower them all. Their ranges come from the steps' size alone, and leave out the k-mesh and the functional's error.
